# Simulated properties of KTlV6Ag2Au2O18, polymorph S185

The nominal charges in KTlV6Ag2Au2O18 are K +1, Tl +1, V +5, Ag +1, Au +1 and O -2. A structure search gave the polymorphs and their orderings their names. “The learned potential” is the interatomic potential of that search. These logs supplement a report on the compound, whose other calculations supply the inputs that aren't derived here.

S185, an ordered state, as relaxed in r²SCAN+rVV10 with no U, in fractional coordinates:
P1; a 8.449, b 10.068, c 10.573, α 114.0, β 103.2, γ 92.8
K 0.023 0.532 0.517
K 0.001 0.506 0.162
Tl 0.866 0.094 0.683
Tl 0.862 0.104 0.332
V 0.606 0.366 0.548
V 0.242 0.292 0.623
V 0.442 0.630 0.785
V 0.759 0.734 0.721
V 0.582 0.357 0.867
V 0.268 0.287 0.956
V 0.448 0.629 0.119
V 0.755 0.715 0.041
V 0.584 0.358 0.212
V 0.242 0.280 0.280
V 0.438 0.629 0.451
V 0.751 0.722 0.375
Ag 0.443 0.974 0.734
Ag 0.012 0.505 0.840
Ag 0.441 0.975 0.072
Ag 0.444 0.983 0.408
Au 0.126 0.924 0.830
Au 0.888 0.077 0.999
Au 0.125 0.918 0.159
Au 0.115 0.927 0.488
O 0.702 0.674 0.846
O 0.254 0.530 0.724
O 0.642 0.194 0.491
O 0.966 0.740 0.764
O 0.235 0.318 0.460
O 0.048 0.286 0.623
O 0.507 0.385 0.690
O 0.787 0.472 0.625
O 0.505 0.612 0.622
O 0.275 0.109 0.551
O 0.741 0.915 0.806
O 0.414 0.803 0.845
O 0.713 0.661 0.179
O 0.261 0.529 0.044
O 0.617 0.186 0.799
O 0.967 0.732 0.078
O 0.330 0.320 0.814
O 0.069 0.285 0.917
O 0.530 0.381 0.040
O 0.768 0.460 0.927
O 0.513 0.603 0.953
O 0.292 0.102 0.891
O 0.711 0.881 0.101
O 0.419 0.801 0.177
O 0.707 0.696 0.532
O 0.253 0.522 0.371
O 0.624 0.189 0.162
O 0.962 0.742 0.423
O 0.328 0.320 0.148
O 0.040 0.241 0.185
O 0.511 0.383 0.383
O 0.766 0.465 0.296
O 0.512 0.606 0.291
O 0.289 0.104 0.233
O 0.706 0.888 0.417
O 0.403 0.800 0.506
K has 7 or 9 O at 2.58–2.96 Å; Tl has 6 O at 2.54–3.03 Å; V has 4 or 5 O at 1.63–2.18 Å (uncounted ones from 2.19); Ag has 5 to 8 O at 2.26–2.82 Å (uncounted ones from 2.81); Au has 2 O at 1.99–2.08 Å.
By those neighbours, the K polyhedra share faces with one another and form isolated groups; the Tl polyhedra share faces with one another and form isolated groups; the V polyhedra share corners and edges with one another and form chains; the Ag polyhedra share corners and edges with one another and form isolated groups and chains; no two Au share an anion. All the bonds between cations and anions together form a three-dimensional network.

A calculation below may use another cell or other axes, or relax the structure again.

## Thermal expansion and heat capacity of polymorph S185

The phonons here are calculated in the learned interatomic potential that was used for the structure search.

A harmonic crystal doesn't expand. A real one does because its frequencies change with strain, so that straining it can lower the phonons' free energy at the cost of some elastic energy. Two routes are taken. The first expands to first order about the static structure, which gives every direction. The second finds the least of the free energy over several volumes, which also gives the bulk modulus against temperature, but it keeps the static shape of the cell at each volume. Neither includes the change of frequency that the phonons' own amplitudes bring.

### Polymorph S185

The structure (P1, 60 atoms) was taken from DFT and relaxed again in the learned potential, since phonons need a structure at rest in the forces that are used. Its volume went from 13.168 to 13.314 Å³ per atom, a change of 1.1%, and the furthest that an atom moved within the cell was 0.178 Å. The conventional cell is then a = 8.456, b = 10.110 and c = 10.642 Å, with α = 113.7°, β = 103.3° and γ = 93.4°.

The force constants come from moving each of the 60 atoms of the primitive cell by ±0.02 Å along three axes, in a supercell of 3000 atoms whose shortest repeat is 36.7 Å. On a mesh of 8×6×6 wave vectors, which avoids Γ, the frequencies reach 28.82 THz and average 10.54 THz. The lowest is 0.15 THz, so none is imaginary.

The mesh's modes are spread as follows, per atom of the crystal. Each mode is divided among the elements by their shares of its kinetic energy.

| Frequency (THz) | All | O | K | V | Ag | Au | Tl |
| --- | --- | --- | --- | --- | --- | --- | --- |
| 0.00 to 0.96 | 0.0617 | 0.0053 | 0.0006 | 0.0043 | 0.0162 | 0.0117 | 0.0236 |
| 0.96 to 1.92 | 0.2795 | 0.0234 | 0.0025 | 0.0162 | 0.0826 | 0.0867 | 0.0681 |
| 1.92 to 2.88 | 0.2104 | 0.0330 | 0.0107 | 0.0224 | 0.0715 | 0.0670 | 0.0057 |
| 2.88 to 3.84 | 0.1557 | 0.0582 | 0.0330 | 0.0373 | 0.0131 | 0.0131 | 0.0011 |
| 3.84 to 4.80 | 0.1728 | 0.0861 | 0.0223 | 0.0511 | 0.0076 | 0.0051 | 0.0006 |
| 4.80 to 5.76 | 0.1627 | 0.0923 | 0.0197 | 0.0445 | 0.0035 | 0.0025 | 0.0003 |
| 5.76 to 6.73 | 0.1618 | 0.1120 | 0.0045 | 0.0407 | 0.0024 | 0.0020 | 0.0002 |
| 6.73 to 7.69 | 0.2008 | 0.1469 | 0.0032 | 0.0474 | 0.0017 | 0.0014 | 0.0002 |
| 7.69 to 8.65 | 0.1119 | 0.0815 | 0.0023 | 0.0265 | 0.0006 | 0.0009 | 0.0001 |
| 8.65 to 9.61 | 0.1075 | 0.0798 | 0.0007 | 0.0260 | 0.0003 | 0.0007 | 0.0000 |
| 9.61 to 10.57 | 0.1088 | 0.0808 | 0.0002 | 0.0267 | 0.0002 | 0.0009 | 0.0000 |
| 10.57 to 11.53 | 0.1346 | 0.1054 | 0.0001 | 0.0283 | 0.0001 | 0.0007 | 0.0000 |
| 11.53 to 12.49 | 0.1492 | 0.1150 | 0.0001 | 0.0327 | 0.0001 | 0.0013 | 0.0000 |
| 12.49 to 13.45 | 0.1360 | 0.1072 | 0.0001 | 0.0277 | 0.0001 | 0.0010 | 0.0000 |
| 13.45 to 14.41 | 0.0999 | 0.0745 | 0.0000 | 0.0241 | 0.0000 | 0.0012 | 0.0000 |
| 14.41 to 15.37 | 0.1115 | 0.0815 | 0.0000 | 0.0270 | 0.0000 | 0.0029 | 0.0000 |
| 15.37 to 16.33 | 0.0407 | 0.0332 | 0.0000 | 0.0074 | 0.0000 | 0.0002 | 0.0000 |
| 16.33 to 17.29 | 0.0118 | 0.0096 | 0.0000 | 0.0022 | 0.0000 | 0.0000 | 0.0000 |
| 17.29 to 18.26 | 0.0090 | 0.0074 | 0.0000 | 0.0016 | 0.0000 | 0.0000 | 0.0000 |
| 18.26 to 19.22 | 0.0100 | 0.0082 | 0.0000 | 0.0017 | 0.0000 | 0.0000 | 0.0000 |
| 19.22 to 20.18 | 0.0280 | 0.0236 | 0.0000 | 0.0044 | 0.0000 | 0.0001 | 0.0000 |
| 20.18 to 21.14 | 0.0360 | 0.0303 | 0.0000 | 0.0055 | 0.0000 | 0.0001 | 0.0000 |
| 21.14 to 22.10 | 0.0703 | 0.0602 | 0.0000 | 0.0099 | 0.0000 | 0.0001 | 0.0000 |
| 22.10 to 23.06 | 0.0597 | 0.0497 | 0.0000 | 0.0099 | 0.0000 | 0.0001 | 0.0000 |
| 23.06 to 24.02 | 0.0375 | 0.0323 | 0.0000 | 0.0051 | 0.0000 | 0.0001 | 0.0000 |
| 24.02 to 24.98 | 0.0646 | 0.0534 | 0.0000 | 0.0111 | 0.0000 | 0.0001 | 0.0000 |
| 24.98 to 25.94 | 0.0509 | 0.0392 | 0.0000 | 0.0117 | 0.0000 | 0.0000 | 0.0000 |
| 25.94 to 26.90 | 0.0669 | 0.0526 | 0.0000 | 0.0143 | 0.0000 | 0.0000 | 0.0000 |
| 26.90 to 27.86 | 0.0971 | 0.0773 | 0.0000 | 0.0198 | 0.0000 | 0.0000 | 0.0000 |
| 27.86 to 28.82 | 0.0527 | 0.0403 | 0.0000 | 0.0124 | 0.0000 | 0.0000 | 0.0000 |

#### Heat capacity and entropy

With x = hν/kT, a mode adds k·x²eˣ/(eˣ − 1)² to the heat capacity, k[x/(eˣ − 1) − ln(1 − e⁻ˣ)] to the entropy, and hν/2 + kT ln(1 − e⁻ˣ) to the free energy. These are averaged over the mesh, and given per atom. The mean square frequency is 174.59 THz², which corresponds to a Debye temperature of (h/k)·√(5⟨ν²⟩/3) = 819 K.

| T (K) | Free energy (meV) | Energy (meV) | Entropy (k) | Cv (k) | Cv (J/(g K)) |
| --- | --- | --- | --- | --- | --- |
| 0 | 65.41 | 65.41 | 0.0000 | 0.0000 | 0.0000 |
| 30 | 65.26 | 65.74 | 0.1888 | 0.3438 | 0.0593 |
| 40 | 65.04 | 66.10 | 0.3071 | 0.4832 | 0.0833 |
| 50 | 64.73 | 66.57 | 0.4290 | 0.6127 | 0.1056 |
| 75 | 63.47 | 68.22 | 0.7345 | 0.9077 | 0.1565 |
| 100 | 61.57 | 70.46 | 1.0320 | 1.1671 | 0.2012 |
| 125 | 59.03 | 73.22 | 1.3172 | 1.3920 | 0.2400 |
| 150 | 55.90 | 76.44 | 1.5885 | 1.5848 | 0.2732 |
| 200 | 47.96 | 83.96 | 2.0887 | 1.8923 | 0.3262 |
| 250 | 37.98 | 92.63 | 2.5368 | 2.1219 | 0.3658 |
| 300 | 26.16 | 102.16 | 2.9398 | 2.2955 | 0.3958 |
| 350 | 12.70 | 112.35 | 3.3040 | 2.4275 | 0.4185 |
| 400 | −2.26 | 123.04 | 3.6351 | 2.5288 | 0.4360 |
| 450 | −18.58 | 134.11 | 3.9376 | 2.6073 | 0.4495 |
| 500 | −36.16 | 145.48 | 4.2157 | 2.6689 | 0.4601 |
| 600 | −74.67 | 168.89 | 4.7106 | 2.7570 | 0.4753 |
| 700 | −117.15 | 192.91 | 5.1403 | 2.8151 | 0.4853 |
| 800 | −163.11 | 217.36 | 5.5190 | 2.8551 | 0.4922 |
| 900 | −212.16 | 242.09 | 5.8570 | 2.8836 | 0.4972 |
| 1000 | −263.96 | 267.03 | 6.1619 | 2.9046 | 0.5008 |

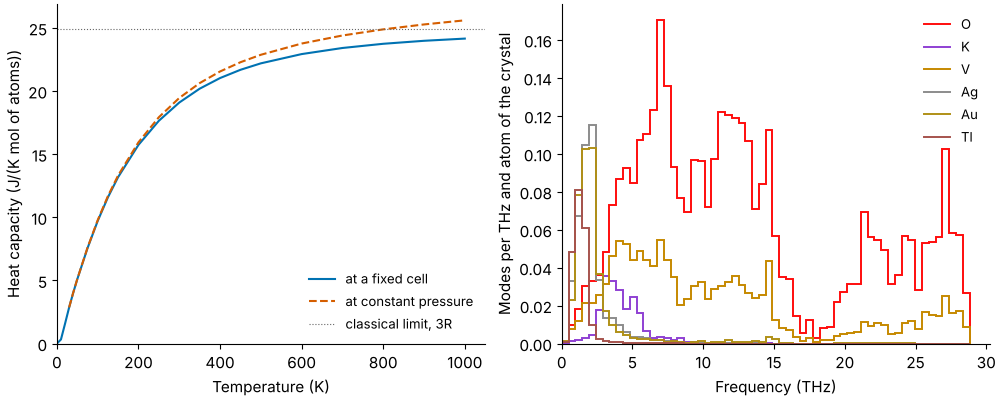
The lattice's heat capacity in S185 (left), and the density of the phonons from which it comes, divided among the elements by their shares of each mode's kinetic energy (right).

#### Stiffness

The cell was strained by ±0.6% in each of the six Voigt directions, with shears as engineering strains, and its atoms were relaxed each time. x, y and z are the Cartesian axes in which the conventional cell's unit vectors are a = (1.000, −0.008, −0.010), b = (−0.052, 0.999, 0.000), c = (−0.224, −0.415, 0.882). Stresses are in GPa, and positive in tension.

| Strain | xx | yy | zz | yz | xz | xy | Energy (meV/atom) | Largest shift (Å) |
| --- | --- | --- | --- | --- | --- | --- | --- | --- |
| +xx | 0.443 | 0.363 | 0.364 | −0.006 | 0.021 | 0.075 | 0.112 | 0.027 |
| −xx | −0.466 | −0.378 | −0.380 | 0.006 | −0.018 | −0.077 | 0.116 | 0.027 |
| +yy | 0.363 | 0.577 | 0.487 | −0.001 | 0.007 | 0.119 | 0.146 | 0.024 |
| −yy | −0.379 | −0.611 | −0.510 | −0.002 | −0.009 | −0.122 | 0.152 | 0.024 |
| +zz | 0.362 | 0.486 | 1.005 | −0.078 | 0.016 | 0.122 | 0.252 | 0.025 |
| −zz | −0.380 | −0.511 | −1.027 | 0.084 | −0.016 | −0.127 | 0.256 | 0.025 |
| +yz | −0.010 | −0.002 | −0.085 | 0.173 | 0.037 | 0.010 | 0.045 | 0.019 |
| −yz | 0.002 | −0.004 | 0.078 | −0.176 | −0.036 | −0.011 | 0.044 | 0.020 |
| +xz | 0.017 | 0.005 | 0.013 | 0.037 | 0.144 | −0.001 | 0.036 | 0.018 |
| −xz | −0.024 | −0.010 | −0.019 | −0.036 | −0.145 | 0.000 | 0.037 | 0.018 |
| +xy | 0.075 | 0.118 | 0.125 | 0.012 | 0.000 | 0.155 | 0.040 | 0.024 |
| −xy | −0.078 | −0.122 | −0.124 | −0.010 | 0.001 | −0.155 | 0.039 | 0.021 |

Each column of the stiffness is the difference between two such stresses over 0.012. So C₁₁ = (0.443 − (−0.466))/0.012 = 75.8 GPa. Making the matrix symmetric and giving it the relaxed structure's symmetry changes no entry by more than 0.1 GPa.

| C (GPa) | xx | yy | zz | yz | xz | xy |
| --- | --- | --- | --- | --- | --- | --- |
| xx | 75.8 | 61.8 | 61.9 | −1.0 | 3.3 | 12.7 |
| yy | 61.8 | 99.0 | 83.0 | 0.1 | 1.3 | 20.0 |
| zz | 61.9 | 83.0 | 169.4 | −13.5 | 2.7 | 20.8 |
| yz | −1.0 | 0.1 | −13.5 | 29.1 | 6.1 | 1.8 |
| xz | 3.3 | 1.3 | 2.7 | 6.1 | 24.1 | −0.1 |
| xy | 12.7 | 20.0 | 20.8 | 1.8 | −0.1 | 25.8 |

Its least eigenvalue is 17.8 GPa, so it resists every strain. Its inverse is the compliance S, and one over the sum of S's upper left nine entries is the static bulk modulus under even pressure, 62.1 GPa.

#### Grüneisen parameters

The force constants were calculated again in each of the twelve strained cells. A mode with eigenvector e and angular frequency ω then has γᵢ = −⟨e|∂D/∂εᵢ|e⟩/(2ω²) = −∂ln ω/∂εᵢ, where D is the dynamical matrix, and its volume parameter is the mean of γ along x, y and z. The optical modes at Γ are these. Modes within 0.005 THz share their mean. No separate long-range electric term is added to the phonons, so the splitting of longitudinal from transverse optical modes is missing at Γ and rough near it.

| Mode | THz | Mostly | γ xx | γ yy | γ zz | γ volume |
| --- | --- | --- | --- | --- | --- | --- |
| 4 | 0.87 | Ag 41% | 3.63 | 4.46 | 4.86 | 4.32 |
| 5 | 0.91 | Tl 75% | 4.42 | 2.66 | 2.53 | 3.20 |
| 6 | 0.94 | Ag 43% | 10.19 | 3.44 | 7.29 | 6.97 |
| 7 | 1.06 | Tl 50% | 2.79 | 3.09 | 6.26 | 4.04 |
| 8 | 1.11 | Tl 55% | 5.09 | 1.87 | 7.05 | 4.67 |
| 9 | 1.17 | Au 39% | 5.32 | 8.80 | 12.31 | 8.81 |
| 10 | 1.32 | Ag 44% | 1.81 | 7.52 | 1.22 | 3.52 |
| 11 | 1.36 | Tl 67% | 3.02 | 3.44 | 1.14 | 2.53 |
| 12 | 1.49 | Au 37% | 2.45 | 1.51 | 0.41 | 1.46 |
| 13 | 1.54 | Tl 39% | 2.60 | 2.89 | 1.07 | 2.19 |
| 14 | 1.55 | Tl 29% | 1.03 | 1.73 | 2.91 | 1.89 |
| 15 | 1.67 | Au 41% | 1.29 | 2.56 | 0.57 | 1.47 |
| 16 | 1.68 | Ag 40% | 1.16 | 3.61 | 1.48 | 2.09 |
| 17 | 1.71 | Au 54% | 2.82 | 3.67 | 1.52 | 2.67 |
| 18 | 1.79 | Ag 39% | 0.74 | 4.07 | 0.99 | 1.93 |
| 19 | 1.86 | Ag 42% | 2.87 | 2.77 | 2.92 | 2.85 |
| 20 | 1.87 | Ag 50% | 1.01 | 4.01 | 0.57 | 1.86 |
| 21 | 1.89 | Ag 74% | 4.29 | 3.66 | 2.73 | 3.56 |
| 22 | 1.94 | Ag 44% | 3.68 | 3.43 | 0.96 | 2.69 |
| 23 | 1.95 | Ag 62% | 3.33 | 3.47 | 2.26 | 3.02 |
| 24 | 2.00 | Ag 42% | 1.74 | 2.72 | 1.00 | 1.82 |
| 25 | 2.11 | Au 38% | 2.13 | 2.63 | 0.41 | 1.72 |
| 26 | 2.18 | Au 48% | 1.25 | 1.39 | 0.87 | 1.17 |
| 27 | 2.25 | Au 48% | 1.85 | 1.46 | 2.04 | 1.78 |
| 28 | 2.27 | Au 47% | 1.71 | 1.53 | 0.25 | 1.16 |
| 29 | 2.32 | Au 37% | 1.99 | 2.10 | 1.72 | 1.94 |
| 30 | 2.40 | Au 48% | 1.53 | 1.96 | 1.22 | 1.57 |
| 31 | 2.50 | Au 34% | 1.46 | 1.47 | 0.31 | 1.08 |
| 32 | 2.64 | Au 26% | 2.07 | 2.57 | 1.78 | 2.14 |
| 33 | 2.80 | V 25% | 0.85 | 2.67 | 0.97 | 1.50 |
| 34 | 2.99 | Ag 29% | 1.44 | 1.88 | 2.60 | 1.97 |
| 35 | 3.01 | K 37% | 0.73 | 2.53 | 1.97 | 1.74 |
| 36 | 3.20 | K 49% | 0.90 | 1.80 | 1.90 | 1.53 |
| 37 | 3.22 | O 46% | 1.26 | 2.39 | 1.51 | 1.72 |
| 38 | 3.32 | O 42% | 1.12 | 2.42 | 2.06 | 1.87 |
| 39 | 3.46 | O 41% | 2.80 | 2.58 | 1.85 | 2.41 |
| 40 | 3.48 | O 38% | 1.13 | 1.99 | 0.93 | 1.35 |
| 41 | 3.63 | K 28% | 2.03 | 2.39 | 1.90 | 2.11 |
| 42 | 3.74 | K 39% | 3.61 | 3.23 | 2.44 | 3.09 |
| 43 | 3.88 | O 43% | 1.50 | 2.42 | 1.06 | 1.66 |
| 44 | 3.96 | O 53% | 1.45 | 1.90 | 0.45 | 1.27 |
| 45 | 4.03 | O 36% | 2.00 | 2.67 | 1.40 | 2.03 |
| 46 | 4.12 | O 45% | 1.74 | 2.25 | 2.05 | 2.01 |
| 47 | 4.21 | O 46% | 2.50 | 1.25 | 0.95 | 1.57 |
| 48 | 4.24 | O 53% | 1.51 | 1.73 | 1.34 | 1.53 |
| 49 | 4.30 | O 50% | 1.51 | 1.41 | 0.33 | 1.08 |
| 50 | 4.49 | O 56% | 1.24 | 1.86 | 0.98 | 1.36 |
| 51 | 4.55 | O 60% | 1.48 | 2.36 | 0.95 | 1.60 |
| 52 | 4.60 | O 61% | 1.34 | 2.18 | 1.43 | 1.65 |
| 53 | 4.65 | O 54% | 1.68 | 2.45 | 1.30 | 1.81 |
| 54 | 4.76 | O 52% | 1.52 | 1.78 | 0.29 | 1.20 |
| 55 | 4.83 | O 62% | 0.95 | 1.63 | 0.61 | 1.07 |
| 56 | 4.90 | O 50% | 1.35 | 1.98 | 0.87 | 1.40 |
| 57 | 5.15 | K 38% | 1.47 | 2.22 | 2.13 | 1.94 |
| 58 | 5.26 | O 39% | 1.88 | 1.65 | 1.93 | 1.82 |
| 59 | 5.46 | O 64% | 1.15 | 1.74 | 1.03 | 1.31 |
| 60 | 5.50 | O 64% | 1.27 | 2.11 | 1.19 | 1.52 |
| 61 | 5.60 | O 49% | 0.95 | 1.51 | 2.18 | 1.55 |
| 62 | 5.61 | O 62% | 1.50 | 1.43 | 0.58 | 1.17 |
| 63 | 5.73 | O 57% | 1.21 | 1.18 | 0.82 | 1.07 |
| 64 | 5.88 | O 75% | 1.27 | 1.01 | 0.29 | 0.86 |
| 65 | 5.95 | O 64% | 1.10 | 1.03 | 1.02 | 1.05 |
| 66 | 5.99 | O 59% | 0.55 | 0.94 | 0.82 | 0.77 |
| 67 | 6.15 | O 75% | 1.10 | 1.17 | 0.17 | 0.82 |
| 68 | 6.19 | O 73% | 1.08 | 0.70 | 1.12 | 0.97 |
| 69 | 6.22 | O 77% | 1.29 | 0.83 | 0.48 | 0.87 |
| 70 | 6.42 | O 77% | 1.19 | 1.40 | 0.47 | 1.02 |
| 71 | 6.53 | O 74% | 0.93 | 1.11 | 0.70 | 0.91 |
| 72 | 6.65 | O 69% | 0.99 | 1.29 | 1.32 | 1.20 |
| 73 | 6.71 | O 74% | 0.51 | 1.12 | 0.63 | 0.75 |
| 74 | 6.86 | O 75% | 0.75 | 0.33 | 0.58 | 0.55 |
| 75 | 6.91 | O 72% | 1.06 | 0.92 | 0.86 | 0.95 |
| 76 | 6.97 | O 76% | 0.97 | 0.78 | 0.66 | 0.81 |
| 77 | 6.99 | O 74% | 0.94 | 0.57 | 0.67 | 0.73 |
| 78 | 7.05 | O 75% | 1.07 | 0.58 | 0.88 | 0.84 |
| 79 | 7.14 | O 72% | 1.36 | 0.71 | 0.79 | 0.95 |
| 80 | 7.23 | O 76% | 1.08 | 1.04 | 0.59 | 0.90 |
| 81 | 7.28 | O 76% | 1.36 | 0.79 | 0.67 | 0.94 |
| 82 | 7.41 | O 81% | 0.87 | 1.09 | 0.89 | 0.95 |
| 83 | 7.44 | O 73% | 1.20 | 0.80 | 0.87 | 0.96 |
| 84 | 7.63 | O 56% | 0.73 | 0.53 | 1.25 | 0.84 |
| 85 | 7.69 | O 73% | 0.94 | 0.83 | 1.14 | 0.97 |
| 86 | 7.78 | O 67% | 0.90 | 0.77 | 0.87 | 0.85 |
| 87 | 7.85 | O 74% | 0.70 | 0.98 | 1.22 | 0.97 |
| 88 | 8.05 | O 72% | 0.53 | 0.32 | 0.78 | 0.55 |
| 89 | 8.13 | O 75% | 0.95 | 0.62 | 1.18 | 0.92 |
| 90 | 8.28 | O 76% | 1.00 | 0.47 | 1.00 | 0.83 |
| 91 | 8.47 | O 74% | 0.28 | 0.70 | 1.01 | 0.66 |
| 92 | 8.52 | O 83% | 0.62 | 0.87 | 1.28 | 0.93 |
| 93 | 8.61 | O 81% | 0.92 | 0.55 | 0.76 | 0.74 |
| 94 | 8.87 | O 83% | 0.79 | 0.62 | 0.91 | 0.77 |
| 95 | 9.18 | O 88% | 0.53 | 0.39 | 0.52 | 0.48 |
| 96 | 9.19 | O 79% | 0.76 | 0.17 | 0.47 | 0.47 |
| 97 | 9.40 | O 73% | 0.54 | 0.35 | 0.68 | 0.52 |
| 98 | 9.50 | O 69% | 0.55 | 0.22 | 0.61 | 0.46 |
| 99 | 9.61 | O 77% | 0.53 | 0.33 | 0.45 | 0.44 |
| 100 | 9.76 | O 79% | 0.14 | 0.38 | 0.24 | 0.25 |
| 101 | 10.03 | O 83% | 0.36 | 0.31 | 0.57 | 0.41 |
| 102 | 10.34 | O 80% | 0.42 | 0.47 | 0.39 | 0.43 |
| 103 | 10.47 | O 83% | 0.43 | 0.51 | 0.36 | 0.43 |
| 104 | 10.64 | O 82% | 0.30 | 0.52 | 1.33 | 0.71 |
| 105 | 10.84 | O 78% | 0.47 | 0.57 | 0.33 | 0.46 |
| 106 | 10.87 | O 67% | 0.41 | 0.74 | 0.56 | 0.57 |
| 107 | 11.04 | O 85% | 0.22 | 0.45 | 0.59 | 0.42 |
| 108 | 11.13 | O 81% | 0.44 | 0.66 | 0.41 | 0.50 |
| 109 | 11.26 | O 84% | 0.40 | 0.68 | −0.03 | 0.35 |
| 110 | 11.30 | O 82% | 0.52 | 0.72 | 0.60 | 0.61 |
| 111 | 11.42 | O 76% | 0.50 | 0.54 | 0.79 | 0.61 |
| 112 | 11.56 | O 83% | 0.35 | 0.62 | 0.41 | 0.46 |
| 113 | 11.68 | O 71% | 0.77 | 0.41 | 0.81 | 0.66 |
| 114 | 11.73 | O 85% | 0.20 | 0.63 | 0.74 | 0.52 |
| 115 | 11.81 | O 72% | 0.32 | 0.66 | 0.19 | 0.39 |
| 116 | 12.07 | O 72% | 0.32 | 0.46 | 0.64 | 0.47 |
| 117 | 12.13 | O 75% | 0.18 | 0.44 | 0.76 | 0.46 |
| 118 | 12.26 | O 69% | 0.48 | 0.73 | 1.33 | 0.85 |
| 119 | 12.29 | O 63% | 0.31 | 0.46 | 0.85 | 0.54 |
| 120 | 12.36 | O 75% | 0.43 | 0.64 | 0.32 | 0.46 |
| 121 | 12.41 | O 70% | 0.19 | 0.50 | 0.62 | 0.44 |
| 122 | 12.59 | O 77% | 0.42 | 0.48 | 0.63 | 0.51 |
| 123 | 12.61 | O 74% | 0.65 | 0.78 | 1.43 | 0.96 |
| 124 | 12.68 | V 50% | 0.49 | 0.56 | 1.16 | 0.74 |
| 125 | 12.73 | O 70% | 0.40 | 0.39 | 0.64 | 0.48 |
| 126 | 12.97 | O 69% | 0.48 | 0.53 | 0.63 | 0.55 |
| 127 | 13.07 | O 76% | 0.44 | 0.63 | 0.14 | 0.40 |
| 128 | 13.24 | O 68% | 0.54 | 0.70 | 0.86 | 0.70 |
| 129 | 13.35 | O 72% | 0.52 | 0.57 | 0.74 | 0.61 |
| 130 | 13.47 | O 76% | 0.62 | 0.57 | 1.00 | 0.73 |
| 131 | 13.51 | O 76% | 0.53 | 0.59 | 0.79 | 0.64 |
| 132 | 13.75 | O 82% | 0.66 | 0.80 | 0.68 | 0.71 |
| 133 | 13.92 | O 90% | 0.50 | 0.42 | 0.70 | 0.54 |
| 134 | 14.05 | O 75% | 0.60 | 0.46 | 0.67 | 0.58 |
| 135 | 14.13 | O 65% | 0.54 | 0.96 | 1.06 | 0.85 |
| 136 | 14.36 | O 76% | 0.38 | 0.50 | 0.88 | 0.59 |
| 137 | 14.44 | O 78% | 0.69 | 0.76 | 0.64 | 0.70 |
| 138 | 14.47 | O 75% | 0.55 | 0.76 | 0.78 | 0.70 |
| 139 | 14.67 | O 82% | 0.68 | 0.95 | 0.86 | 0.83 |
| 140 | 14.84 | O 79% | 0.57 | 0.97 | 1.00 | 0.85 |
| 141 | 15.11 | O 78% | 0.75 | 0.94 | 0.64 | 0.77 |
| 142 | 15.20 | O 83% | 0.71 | 1.08 | 0.98 | 0.93 |
| 143 | 15.60 | O 76% | 0.78 | 1.05 | 2.67 | 1.50 |
| 144 | 16.05 | O 84% | 0.63 | 0.57 | 1.21 | 0.81 |
| 145 | 16.12 | O 84% | 0.69 | 0.55 | 1.65 | 0.96 |
| 146 | 16.14 | O 80% | 0.73 | 0.71 | 1.72 | 1.05 |
| 147 | 19.52 | O 85% | 0.33 | 0.66 | 1.76 | 0.92 |
| 148 | 19.74 | O 86% | 0.24 | 0.73 | 1.53 | 0.83 |
| 149 | 20.59 | O 85% | 0.31 | 0.59 | 1.65 | 0.85 |
| 150 | 20.90 | O 86% | 0.57 | 0.75 | 1.72 | 1.01 |
| 151 | 21.23 | O 84% | 0.48 | 0.71 | 1.70 | 0.96 |
| 152 | 21.52 | O 83% | 0.43 | 0.59 | 1.41 | 0.81 |
| 153 | 21.61 | O 92% | 0.61 | 0.83 | 2.11 | 1.18 |
| 154 | 21.80 | O 83% | 0.50 | 0.51 | 1.66 | 0.89 |
| 155 | 21.91 | O 84% | 0.40 | 0.72 | 1.59 | 0.91 |
| 156 | 22.52 | O 83% | 0.46 | 0.44 | 1.27 | 0.72 |
| 157 | 22.69 | O 79% | 0.20 | 0.36 | 1.06 | 0.54 |
| 158 | 22.78 | O 85% | 0.56 | 0.63 | 1.43 | 0.87 |
| 159 | 23.04 | O 86% | 0.38 | 0.56 | 1.41 | 0.79 |
| 160 | 23.93 | O 86% | 0.44 | 0.52 | 1.12 | 0.69 |
| 161 | 24.10 | O 84% | 0.41 | 0.47 | 0.95 | 0.61 |
| 162 | 24.26 | O 85% | 0.32 | 0.44 | 0.80 | 0.52 |
| 163 | 24.45 | O 83% | 0.18 | 0.36 | 0.99 | 0.51 |
| 164 | 24.89 | O 84% | 0.25 | 0.23 | 0.70 | 0.39 |
| 165 | 25.20 | O 77% | 0.05 | 0.33 | 0.44 | 0.27 |
| 166 | 25.60 | O 77% | 0.14 | 0.04 | 0.51 | 0.23 |
| 167 | 25.88 | O 74% | 0.11 | 0.18 | 0.43 | 0.24 |
| 168 | 26.08 | O 78% | 0.25 | 0.42 | 0.43 | 0.37 |
| 169 | 26.24 | O 77% | 0.10 | 0.26 | 0.68 | 0.35 |
| 170 | 26.47 | O 75% | 0.19 | 0.24 | 0.49 | 0.31 |
| 171 | 26.67 | O 79% | 0.11 | 0.21 | 0.32 | 0.22 |
| 172 | 26.86 | O 80% | 0.19 | 0.34 | 0.28 | 0.27 |
| 173 | 26.98 | O 84% | 0.15 | 0.15 | 0.37 | 0.22 |
| 174 | 27.11 | O 82% | 0.17 | 0.14 | 0.38 | 0.23 |
| 175 | 27.26 | O 80% | 0.16 | 0.15 | 0.33 | 0.21 |
| 176 | 27.50 | O 80% | 0.22 | 0.24 | 0.39 | 0.28 |
| 177 | 27.61 | O 79% | 0.14 | 0.20 | 0.27 | 0.20 |
| 178 | 28.01 | O 78% | −0.10 | 0.06 | 0.27 | 0.07 |
| 179 | 28.19 | O 77% | 0.22 | 0.17 | 0.17 | 0.19 |
| 180 | 28.54 | O 76% | 0.01 | 0.07 | 0.22 | 0.10 |

Over the whole mesh, with the branches numbered by frequency at each wave vector:

| Branch | Range (THz) | Mean γ | Its standard deviation | Heat capacity at 300 K (k) | Mostly |
| --- | --- | --- | --- | --- | --- |
| 1 | 0.15 to 0.85 | 4.29 | 2.78 | 0.999 | Tl 40% |
| 2 | 0.26 to 0.92 | 4.21 | 1.53 | 0.999 | Tl 36% |
| 3 | 0.51 to 0.95 | 5.16 | 1.86 | 0.998 | Tl 37% |
| 4 | 0.86 to 1.01 | 4.89 | 1.45 | 0.998 | Tl 38% |
| 5 | 0.91 to 1.08 | 4.66 | 1.28 | 0.998 | Tl 32% |
| 6 | 0.94 to 1.12 | 5.21 | 1.61 | 0.998 | Au 32% |
| 7 | 1.01 to 1.18 | 4.42 | 1.38 | 0.997 | Tl 34% |
| 8 | 1.11 to 1.23 | 4.29 | 1.38 | 0.997 | Tl 32% |
| 9 | 1.18 to 1.30 | 3.03 | 0.89 | 0.997 | Au 31% |
| 10 | 1.27 to 1.40 | 2.51 | 0.50 | 0.996 | Au 33% |
| 11 | 1.32 to 1.43 | 2.26 | 0.44 | 0.996 | Tl 32% |
| 12 | 1.41 to 1.51 | 2.37 | 0.50 | 0.995 | Au 31% |
| 13 | 1.46 to 1.58 | 2.55 | 0.39 | 0.995 | Tl 32% |
| 14 | 1.54 to 1.62 | 2.47 | 0.38 | 0.995 | Tl 35% |
| 15 | 1.58 to 1.69 | 2.33 | 0.47 | 0.994 | Au 33% |
| 16 | 1.64 to 1.73 | 2.20 | 0.43 | 0.994 | Au 33% |
| 17 | 1.69 to 1.80 | 2.13 | 0.41 | 0.994 | Ag 36% |
| 18 | 1.74 to 1.83 | 2.23 | 0.40 | 0.993 | Ag 40% |
| 19 | 1.79 to 1.88 | 2.33 | 0.44 | 0.993 | Ag 43% |
| 20 | 1.83 to 1.91 | 2.43 | 0.47 | 0.993 | Ag 45% |
| 21 | 1.86 to 1.96 | 2.45 | 0.43 | 0.992 | Ag 46% |
| 22 | 1.93 to 1.99 | 2.62 | 0.50 | 0.992 | Ag 49% |
| 23 | 1.95 to 2.03 | 2.60 | 0.61 | 0.992 | Ag 47% |
| 24 | 2.00 to 2.08 | 2.06 | 0.56 | 0.991 | Ag 42% |
| 25 | 2.05 to 2.19 | 2.10 | 0.66 | 0.991 | Ag 43% |
| 26 | 2.10 to 2.25 | 1.73 | 0.53 | 0.990 | Ag 39% |
| 27 | 2.20 to 2.32 | 1.71 | 0.45 | 0.989 | Au 38% |
| 28 | 2.25 to 2.39 | 1.40 | 0.39 | 0.989 | Au 44% |
| 29 | 2.32 to 2.46 | 1.51 | 0.38 | 0.988 | Au 40% |
| 30 | 2.39 to 2.58 | 1.74 | 0.33 | 0.987 | Au 30% |
| 31 | 2.48 to 2.66 | 1.47 | 0.31 | 0.986 | Ag 28% |
| 32 | 2.61 to 2.77 | 1.67 | 0.25 | 0.985 | O 25% |
| 33 | 2.73 to 2.94 | 1.61 | 0.24 | 0.983 | K 27% |
| 34 | 2.82 to 3.03 | 1.61 | 0.28 | 0.982 | K 30% |
| 35 | 2.90 to 3.12 | 1.69 | 0.24 | 0.981 | K 31% |
| 36 | 2.95 to 3.24 | 1.66 | 0.24 | 0.980 | O 34% |
| 37 | 3.16 to 3.38 | 1.72 | 0.28 | 0.978 | O 39% |
| 38 | 3.26 to 3.49 | 1.82 | 0.37 | 0.976 | O 40% |
| 39 | 3.37 to 3.57 | 1.87 | 0.25 | 0.975 | O 40% |
| 40 | 3.47 to 3.67 | 1.86 | 0.32 | 0.973 | O 42% |
| 41 | 3.53 to 3.74 | 1.95 | 0.35 | 0.972 | O 40% |
| 42 | 3.66 to 3.84 | 1.82 | 0.30 | 0.970 | O 43% |
| 43 | 3.76 to 3.92 | 1.90 | 0.27 | 0.969 | O 45% |
| 44 | 3.86 to 4.04 | 1.89 | 0.26 | 0.968 | O 47% |
| 45 | 3.92 to 4.14 | 1.91 | 0.25 | 0.966 | O 45% |
| 46 | 4.05 to 4.19 | 1.91 | 0.23 | 0.965 | O 45% |
| 47 | 4.13 to 4.27 | 1.77 | 0.22 | 0.963 | O 49% |
| 48 | 4.23 to 4.38 | 1.71 | 0.24 | 0.961 | O 50% |
| 49 | 4.32 to 4.51 | 1.56 | 0.26 | 0.960 | O 51% |
| 50 | 4.42 to 4.61 | 1.49 | 0.21 | 0.958 | O 53% |
| 51 | 4.49 to 4.71 | 1.46 | 0.21 | 0.956 | O 53% |
| 52 | 4.59 to 4.80 | 1.53 | 0.25 | 0.954 | O 54% |
| 53 | 4.64 to 4.95 | 1.35 | 0.19 | 0.953 | O 56% |
| 54 | 4.73 to 5.01 | 1.36 | 0.22 | 0.951 | O 54% |
| 55 | 4.82 to 5.10 | 1.43 | 0.21 | 0.949 | O 51% |
| 56 | 4.89 to 5.18 | 1.32 | 0.19 | 0.947 | O 54% |
| 57 | 4.99 to 5.28 | 1.42 | 0.22 | 0.945 | O 51% |
| 58 | 5.14 to 5.39 | 1.37 | 0.23 | 0.942 | O 57% |
| 59 | 5.28 to 5.49 | 1.29 | 0.15 | 0.940 | O 61% |
| 60 | 5.38 to 5.54 | 1.27 | 0.18 | 0.938 | O 60% |
| 61 | 5.47 to 5.66 | 1.34 | 0.19 | 0.937 | O 60% |
| 62 | 5.53 to 5.79 | 1.27 | 0.22 | 0.935 | O 60% |
| 63 | 5.62 to 5.84 | 1.13 | 0.23 | 0.932 | O 61% |
| 64 | 5.77 to 5.93 | 1.06 | 0.13 | 0.930 | O 62% |
| 65 | 5.86 to 6.04 | 1.04 | 0.12 | 0.928 | O 64% |
| 66 | 5.99 to 6.16 | 1.04 | 0.12 | 0.925 | O 67% |
| 67 | 6.07 to 6.26 | 0.89 | 0.10 | 0.923 | O 71% |
| 68 | 6.17 to 6.34 | 0.84 | 0.13 | 0.920 | O 72% |
| 69 | 6.23 to 6.48 | 0.87 | 0.09 | 0.918 | O 72% |
| 70 | 6.38 to 6.55 | 0.96 | 0.12 | 0.916 | O 73% |
| 71 | 6.44 to 6.65 | 0.92 | 0.12 | 0.914 | O 70% |
| 72 | 6.56 to 6.72 | 0.83 | 0.15 | 0.911 | O 72% |
| 73 | 6.65 to 6.80 | 0.90 | 0.11 | 0.909 | O 74% |
| 74 | 6.77 to 6.90 | 0.77 | 0.13 | 0.906 | O 75% |
| 75 | 6.85 to 6.95 | 0.85 | 0.12 | 0.904 | O 74% |
| 76 | 6.90 to 7.03 | 0.92 | 0.11 | 0.903 | O 72% |
| 77 | 6.94 to 7.08 | 0.90 | 0.11 | 0.901 | O 72% |
| 78 | 7.04 to 7.16 | 0.88 | 0.07 | 0.899 | O 71% |
| 79 | 7.12 to 7.24 | 0.92 | 0.08 | 0.897 | O 73% |
| 80 | 7.18 to 7.29 | 0.91 | 0.08 | 0.895 | O 75% |
| 81 | 7.28 to 7.41 | 1.01 | 0.08 | 0.892 | O 73% |
| 82 | 7.40 to 7.48 | 1.04 | 0.09 | 0.890 | O 75% |
| 83 | 7.45 to 7.55 | 0.99 | 0.12 | 0.888 | O 76% |
| 84 | 7.56 to 7.67 | 0.83 | 0.07 | 0.885 | O 67% |
| 85 | 7.64 to 7.76 | 0.84 | 0.06 | 0.883 | O 69% |
| 86 | 7.71 to 7.85 | 0.83 | 0.10 | 0.880 | O 74% |
| 87 | 7.87 to 7.98 | 0.78 | 0.10 | 0.877 | O 72% |
| 88 | 7.93 to 8.14 | 0.90 | 0.08 | 0.873 | O 67% |
| 89 | 8.12 to 8.34 | 0.86 | 0.11 | 0.867 | O 76% |
| 90 | 8.30 to 8.52 | 1.01 | 0.10 | 0.862 | O 75% |
| 91 | 8.40 to 8.68 | 0.87 | 0.06 | 0.858 | O 76% |
| 92 | 8.51 to 8.96 | 0.64 | 0.10 | 0.852 | O 70% |
| 93 | 8.65 to 9.13 | 0.70 | 0.11 | 0.847 | O 71% |
| 94 | 8.81 to 9.21 | 0.72 | 0.12 | 0.843 | O 77% |
| 95 | 9.09 to 9.27 | 0.57 | 0.12 | 0.837 | O 80% |
| 96 | 9.24 to 9.46 | 0.47 | 0.05 | 0.832 | O 75% |
| 97 | 9.37 to 9.58 | 0.49 | 0.06 | 0.829 | O 73% |
| 98 | 9.52 to 9.75 | 0.48 | 0.06 | 0.824 | O 72% |
| 99 | 9.61 to 9.79 | 0.43 | 0.08 | 0.821 | O 73% |
| 100 | 9.74 to 9.93 | 0.33 | 0.07 | 0.818 | O 77% |
| 101 | 9.92 to 10.12 | 0.41 | 0.05 | 0.812 | O 75% |
| 102 | 10.02 to 10.32 | 0.52 | 0.09 | 0.805 | O 73% |
| 103 | 10.09 to 10.47 | 0.45 | 0.06 | 0.800 | O 76% |
| 104 | 10.26 to 10.71 | 0.56 | 0.11 | 0.794 | O 76% |
| 105 | 10.39 to 10.82 | 0.55 | 0.11 | 0.790 | O 75% |
| 106 | 10.51 to 10.90 | 0.48 | 0.09 | 0.786 | O 73% |
| 107 | 10.66 to 11.04 | 0.43 | 0.06 | 0.781 | O 78% |
| 108 | 10.88 to 11.18 | 0.45 | 0.04 | 0.776 | O 79% |
| 109 | 10.98 to 11.26 | 0.45 | 0.07 | 0.773 | O 80% |
| 110 | 11.09 to 11.38 | 0.49 | 0.07 | 0.769 | O 81% |
| 111 | 11.30 to 11.48 | 0.48 | 0.13 | 0.764 | O 76% |
| 112 | 11.40 to 11.61 | 0.55 | 0.06 | 0.761 | O 79% |
| 113 | 11.48 to 11.70 | 0.60 | 0.09 | 0.757 | O 76% |
| 114 | 11.58 to 11.82 | 0.48 | 0.05 | 0.753 | O 80% |
| 115 | 11.67 to 11.86 | 0.44 | 0.08 | 0.751 | O 76% |
| 116 | 11.80 to 12.04 | 0.53 | 0.07 | 0.746 | O 79% |
| 117 | 11.88 to 12.11 | 0.43 | 0.06 | 0.742 | O 77% |
| 118 | 12.00 to 12.24 | 0.51 | 0.16 | 0.738 | O 76% |
| 119 | 12.20 to 12.35 | 0.48 | 0.05 | 0.733 | O 79% |
| 120 | 12.24 to 12.39 | 0.47 | 0.06 | 0.731 | O 78% |
| 121 | 12.36 to 12.53 | 0.47 | 0.04 | 0.727 | O 76% |
| 122 | 12.47 to 12.59 | 0.58 | 0.09 | 0.723 | O 82% |
| 123 | 12.58 to 12.67 | 0.52 | 0.07 | 0.720 | O 83% |
| 124 | 12.66 to 12.76 | 0.50 | 0.07 | 0.716 | O 76% |
| 125 | 12.78 to 12.92 | 0.52 | 0.09 | 0.711 | O 75% |
| 126 | 12.92 to 13.07 | 0.54 | 0.05 | 0.706 | O 75% |
| 127 | 13.08 to 13.23 | 0.52 | 0.05 | 0.701 | O 82% |
| 128 | 13.24 to 13.34 | 0.67 | 0.07 | 0.695 | O 77% |
| 129 | 13.33 to 13.41 | 0.68 | 0.08 | 0.692 | O 80% |
| 130 | 13.41 to 13.59 | 0.72 | 0.06 | 0.688 | O 74% |
| 131 | 13.50 to 13.75 | 0.67 | 0.03 | 0.683 | O 68% |
| 132 | 13.70 to 13.95 | 0.69 | 0.04 | 0.674 | O 78% |
| 133 | 13.92 to 14.12 | 0.63 | 0.07 | 0.669 | O 83% |
| 134 | 13.99 to 14.20 | 0.67 | 0.06 | 0.665 | O 75% |
| 135 | 14.15 to 14.45 | 0.73 | 0.06 | 0.659 | O 69% |
| 136 | 14.36 to 14.61 | 0.75 | 0.10 | 0.652 | O 67% |
| 137 | 14.43 to 14.67 | 0.79 | 0.08 | 0.649 | O 68% |
| 138 | 14.48 to 14.76 | 0.81 | 0.08 | 0.646 | O 65% |
| 139 | 14.66 to 14.87 | 0.80 | 0.07 | 0.641 | O 77% |
| 140 | 14.80 to 14.94 | 0.73 | 0.05 | 0.637 | O 79% |
| 141 | 15.05 to 15.20 | 0.89 | 0.04 | 0.627 | O 76% |
| 142 | 15.20 to 15.41 | 0.84 | 0.05 | 0.621 | O 82% |
| 143 | 15.51 to 16.02 | 0.79 | 0.40 | 0.605 | O 79% |
| 144 | 15.75 to 16.18 | 0.61 | 0.05 | 0.598 | O 84% |
| 145 | 16.12 to 17.81 | 1.36 | 0.25 | 0.563 | O 81% |
| 146 | 16.35 to 19.22 | 1.32 | 0.33 | 0.534 | O 83% |
| 147 | 18.95 to 19.88 | 1.04 | 0.10 | 0.474 | O 84% |
| 148 | 19.72 to 20.40 | 0.82 | 0.22 | 0.455 | O 84% |
| 149 | 20.27 to 20.74 | 0.93 | 0.17 | 0.436 | O 85% |
| 150 | 20.71 to 21.04 | 0.93 | 0.06 | 0.426 | O 84% |
| 151 | 21.13 to 21.33 | 0.93 | 0.04 | 0.413 | O 86% |
| 152 | 21.31 to 21.56 | 0.90 | 0.03 | 0.408 | O 86% |
| 153 | 21.55 to 21.90 | 0.96 | 0.13 | 0.400 | O 86% |
| 154 | 21.68 to 22.13 | 0.96 | 0.06 | 0.392 | O 86% |
| 155 | 21.90 to 22.38 | 0.92 | 0.06 | 0.385 | O 85% |
| 156 | 22.33 to 22.60 | 0.77 | 0.08 | 0.375 | O 82% |
| 157 | 22.51 to 22.83 | 0.74 | 0.06 | 0.370 | O 82% |
| 158 | 22.78 to 23.21 | 0.75 | 0.09 | 0.360 | O 85% |
| 159 | 23.07 to 23.67 | 0.72 | 0.09 | 0.348 | O 86% |
| 160 | 23.66 to 24.01 | 0.72 | 0.05 | 0.336 | O 86% |
| 161 | 23.93 to 24.28 | 0.61 | 0.06 | 0.328 | O 84% |
| 162 | 24.22 to 24.56 | 0.52 | 0.04 | 0.321 | O 83% |
| 163 | 24.44 to 24.81 | 0.49 | 0.03 | 0.314 | O 82% |
| 164 | 24.80 to 25.01 | 0.34 | 0.02 | 0.307 | O 82% |
| 165 | 25.18 to 25.47 | 0.30 | 0.03 | 0.297 | O 79% |
| 166 | 25.49 to 25.76 | 0.24 | 0.03 | 0.289 | O 77% |
| 167 | 25.70 to 25.91 | 0.31 | 0.03 | 0.283 | O 76% |
| 168 | 26.03 to 26.21 | 0.35 | 0.02 | 0.276 | O 78% |
| 169 | 26.17 to 26.47 | 0.33 | 0.02 | 0.272 | O 78% |
| 170 | 26.49 to 26.79 | 0.26 | 0.02 | 0.263 | O 78% |
| 171 | 26.68 to 26.94 | 0.25 | 0.02 | 0.259 | O 80% |
| 172 | 26.82 to 27.03 | 0.22 | 0.02 | 0.256 | O 82% |
| 173 | 26.98 to 27.18 | 0.22 | 0.02 | 0.254 | O 81% |
| 174 | 27.06 to 27.28 | 0.27 | 0.03 | 0.251 | O 81% |
| 175 | 27.16 to 27.50 | 0.21 | 0.03 | 0.247 | O 78% |
| 176 | 27.43 to 27.66 | 0.22 | 0.03 | 0.243 | O 78% |
| 177 | 27.61 to 27.99 | 0.21 | 0.03 | 0.237 | O 78% |
| 178 | 28.01 to 28.16 | 0.09 | 0.01 | 0.231 | O 77% |
| 179 | 28.19 to 28.38 | 0.21 | 0.02 | 0.227 | O 76% |
| 180 | 28.46 to 28.82 | 0.10 | 0.01 | 0.221 | O 76% |

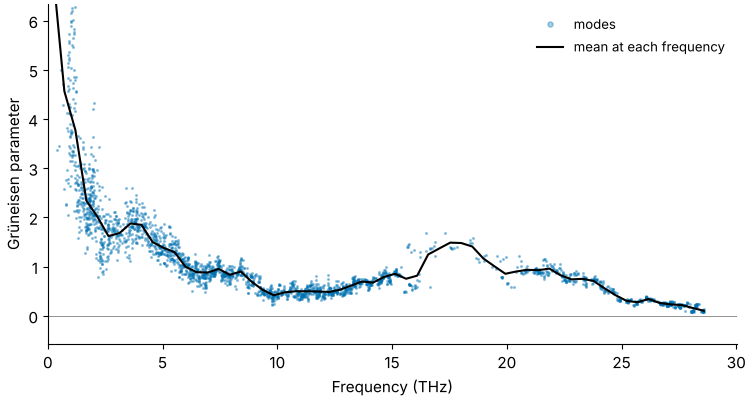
The volume Grüneisen parameters of 2,500 modes of S185 picked at random from the mesh, of which 16 lie outside the plot. A positive one softens as the crystal swells. Modes with a negative one hold 0.0% of the heat capacity at 300 K.

#### Expansion to first order

Warming at a fixed cell builds up a thermal pressure, positive in compression, whose slope with temperature is Σ c·γᵢ/V over the modes, where c is a mode's heat capacity. Letting the cell yield turns that into α = S·Σ c·γ/V. At 300 K, Cv = 2.2955 k per atom and V = 13.314 Å³ per atom, so Cv/V = 2.3804 MPa/K.

| Direction | γ, weighted by heat capacity | Thermal pressure's slope (MPa/K) | α (10⁻⁶/K) |
| --- | --- | --- | --- |
| xx | 1.291 | 3.073 | 22.51 |
| yy | 1.517 | 3.612 | 23.05 |
| zz | 1.310 | 3.119 | −0.61 |
| yz | 0.053 | 0.126 | 5.28 |
| xz | 0.030 | 0.072 | −2.58 |
| xy | 0.309 | 0.735 | −0.34 |

The first three add up to a volume coefficient of 44.9×10⁻⁶/K, and the shears are engineering strains. The tensor's principal values are −1.0, 22.5, 23.4×10⁻⁶/K. Zero-point motion alone swells the static cell by 0.64% in volume. The heat capacity at constant pressure adds T·V·α·C·α, which is 0.0436 k per atom at 300 K.

| T (K) | γ = αBV/Cv | α along a (10⁻⁶/K) | along b | along c | α volume | Volume over the static one (%) | Cp (J/(K mol of atoms)) |
| --- | --- | --- | --- | --- | --- | --- | --- |
| 30 | 2.282 | 7.77 | 7.08 | 4.91 | 13.09 | 0.658 | 2.863 |
| 40 | 2.160 | 9.62 | 10.23 | 4.81 | 17.42 | 0.673 | 4.027 |
| 50 | 2.058 | 11.20 | 12.72 | 4.45 | 21.05 | 0.692 | 5.110 |
| 75 | 1.841 | 14.47 | 16.81 | 3.44 | 27.90 | 0.754 | 7.585 |
| 100 | 1.671 | 16.87 | 19.08 | 2.73 | 32.55 | 0.830 | 9.770 |
| 125 | 1.543 | 18.58 | 20.43 | 2.33 | 35.85 | 0.916 | 11.671 |
| 150 | 1.447 | 19.78 | 21.30 | 2.18 | 38.27 | 1.009 | 13.309 |
| 200 | 1.315 | 21.26 | 22.29 | 2.32 | 41.53 | 1.209 | 15.939 |
| 250 | 1.230 | 22.07 | 22.79 | 2.72 | 43.58 | 1.422 | 17.926 |
| 300 | 1.173 | 22.54 | 23.06 | 3.16 | 44.95 | 1.643 | 19.448 |
| 350 | 1.133 | 22.83 | 23.22 | 3.56 | 45.90 | 1.871 | 20.625 |
| 400 | 1.104 | 23.02 | 23.32 | 3.89 | 46.59 | 2.102 | 21.547 |
| 450 | 1.082 | 23.15 | 23.39 | 4.16 | 47.10 | 2.336 | 22.279 |
| 500 | 1.066 | 23.24 | 23.44 | 4.39 | 47.48 | 2.573 | 22.869 |
| 600 | 1.043 | 23.36 | 23.50 | 4.71 | 48.02 | 3.050 | 23.758 |
| 700 | 1.029 | 23.43 | 23.53 | 4.93 | 48.36 | 3.532 | 24.396 |
| 800 | 1.020 | 23.48 | 23.55 | 5.08 | 48.59 | 4.017 | 24.881 |
| 900 | 1.013 | 23.51 | 23.56 | 5.19 | 48.75 | 4.504 | 25.271 |
| 1000 | 1.008 | 23.53 | 23.57 | 5.28 | 48.87 | 4.992 | 25.597 |

Under 30 K the mesh is too coarse for the few modes that count.

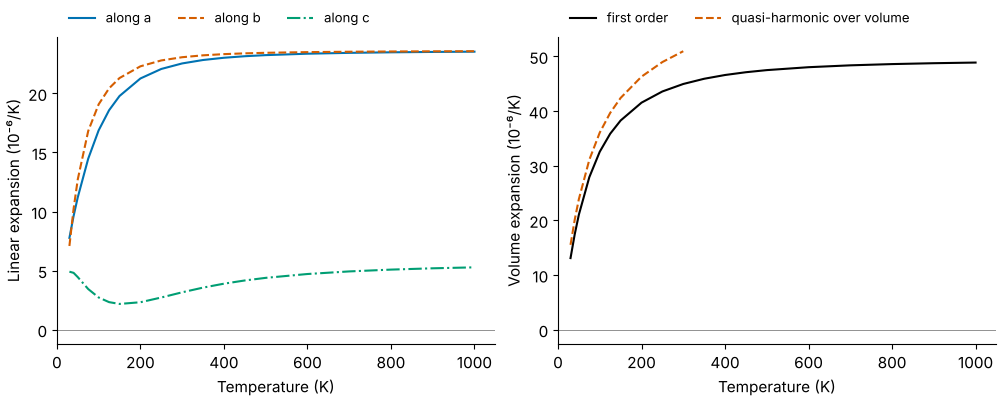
The coefficients of thermal expansion of S185, along the conventional cell's axes to first order (left) and of its volume (right). The quasi-harmonic curve ends where its least free energy leaves the volumes in the fit, or at 1,000 K.

#### The quasi-harmonic approximation over volume

At each of these volumes the cell's shape and the atoms were relaxed in the static potential, and the phonons were calculated again. Energies are in meV per atom, the static one being measured from the static minimum.

| Change (%) | Volume (Å³/atom) | Static energy | Static pressure (GPa) | Lowest mode (THz) | Mean (THz) | Phonons' free energy at 0 K | 300 K | 600 K | 900 K | In the fit |
| --- | --- | --- | --- | --- | --- | --- | --- | --- | --- | --- |
| −3.5 | 12.848 | 3.59 | 2.620 | 0.19 | 10.766 | 66.79 | 29.53 | −68.48 | −203.03 | yes |
| −2.0 | 13.047 | 1.11 | 1.387 | 0.17 | 10.666 | 66.17 | 28.07 | −71.15 | −206.96 | yes |
| −1.0 | 13.180 | 0.27 | 0.656 | 0.16 | 10.601 | 65.77 | 27.07 | −72.99 | −209.67 | yes |
| 0.0 | 13.314 | 0.00 | 0.000 | 0.14 | 10.544 | 65.41 | 26.17 | −74.67 | −212.15 | yes |
| 1.0 | 13.447 | 0.25 | −0.591 | 0.15 | 10.493 | 65.09 | 25.33 | −76.23 | −214.46 | yes |
| 2.0 | 13.580 | 0.96 | −1.105 | 0.13 | 10.446 | 64.80 | 24.45 | −77.88 | −216.91 | yes |
| 3.5 | 13.780 | 2.64 | −1.446 | 0.40i | 10.421 | 64.65 | 23.80 | −79.14 | −218.74 | no |
| 5.0 | 13.979 | 4.72 | −1.899 | 0.09 | 10.384 | 64.42 | 23.16 | −80.43 | −220.73 | no |
| 7.0 | 14.246 | 8.25 | −2.341 | 0.09i | 10.340 | 64.14 | 22.32 | −82.05 | −223.13 | no |
| 9.5 | 14.578 | 13.59 | −2.723 | 0.19i | 10.307 | 63.94 | 21.71 | −83.22 | −224.89 | no |

Modes that are imaginary or under 0.1 THz are left out of the sums, and take their entropy with them. So the fit uses the longest run of volumes round the static one in which a real lowest mode keeps a third of its frequency, the share that is left out changes by under 0.05%, the cell relaxed, and the results lie on smooth curves.

The static energy is fitted by a third-order Birch–Murnaghan curve, which gives the calculated pressures within 0.02 GPa, and the phonons' free energy by a parabola, which misses it at 300 K by at most 0.025 meV per atom. Their sum F is least at the equilibrium volume. There B = V·∂²F/∂V², α = (∂s/∂V)/B with s the entropy, and Cp = Cv + T·V·B·α².

| T (K) | Volume (Å³/atom) | B (GPa) | α volume (10⁻⁶/K) | The same to first order | Cp (J/(K mol of atoms)) |
| --- | --- | --- | --- | --- | --- |
| 0 | 13.3984 | 62.1 | 0.0 | 0.0 | 0.000 |
| 50 | 13.4065 | 61.6 | 23.9 | 21.0 | 5.166 |
| 75 | 13.4158 | 61.1 | 31.1 | 27.9 | 7.646 |
| 100 | 13.4272 | 60.6 | 36.1 | 32.6 | 9.832 |
| 125 | 13.4398 | 60.1 | 39.7 | 35.8 | 11.733 |
| 150 | 13.4537 | 59.5 | 42.4 | 38.3 | 13.370 |
| 200 | 13.4835 | 58.4 | 46.3 | 41.5 | 15.998 |
| 250 | 13.5158 | 57.3 | 49.0 | 43.6 | 17.981 |
| 300 | 13.5496 | 56.2 | 50.9 | 44.9 | 19.497 |

By 350 K the least free energy has left the volumes in the fit, and no value is given.

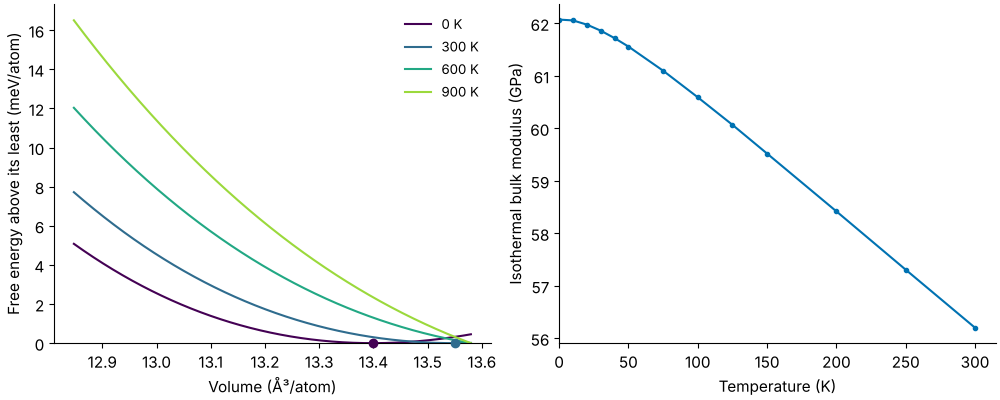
The fitted quasi-harmonic free energy of S185 against volume, each curve measured from its own lowest value, with a dot on each minimum that lies inside the range (left). The bulk modulus is the curvature at the minimum (right).

#### Error bars

The first-order calculation was repeated with a supercell of 1200 atoms, a mesh of 6×4×4 and strains of ±1.0%. Its lowest mode is 0.15 THz. At 300 K the two runs give the following.

| Run | α along a (10⁻⁶/K) | along b | along c | α volume | γ = αBV/Cv | Static B (GPa) | Cp (J/(K mol of atoms)) | Entropy (J/(K mol of atoms)) |
| --- | --- | --- | --- | --- | --- | --- | --- | --- |
| Main | 22.54 | 23.06 | 3.16 | 44.95 | 1.17 | 62.13 | 19.45 | 24.44 |
| Repeated | 21.51 | 28.54 | 0.81 | 45.67 | 1.20 | 62.34 | 19.46 | 24.45 |

The fit over volume was repeated without an outer volume.

| Fit | B (GPa) | α volume (10⁻⁶/K) |
| --- | --- | --- |
| All volumes | 56.20 | 50.94 |
| Without the smallest | 57.21 | 49.46 |

| Value | Source | Arithmetic | Change |
| --- | --- | --- | --- |
| Volume expansion, first order (10⁻⁶/K) | supercell, mesh and strain | 45.67 − 44.95 | 0.72 |
| Volume expansion, first order (10⁻⁶/K) | the two theories | 50.94 − 44.95 | 5.99 |
| Volume expansion, quasi-harmonic over volume (10⁻⁶/K) | the two theories | 44.95 − 50.94 | −5.99 |
| Volume expansion, quasi-harmonic over volume (10⁻⁶/K) | the fit's range | 49.46 − 50.94 | −1.48 |
| Grüneisen parameter, αBV/Cv | supercell, mesh and strain | 1.20 − 1.17 | 0.03 |
| Grüneisen parameter, αBV/Cv | the two theories | 5.99 × 0.0261, which is BV/Cv in 10⁶ K | 0.16 |
| Cp (J/(K mol of atoms)) | supercell, mesh and strain | 19.46 − 19.45 | 0.01 |
| Cp (J/(K mol of atoms)) | the expansion's bar | 2 × 6.03/46.89 × 0.36, which is Cp − Cv; 46.89 is the sum of the principal expansions without their signs | 0.09 |
| Vibrational entropy (J/(K mol of atoms)) | supercell, mesh and strain | 24.45 − 24.44 | 0.01 |
| Static bulk modulus (GPa) | supercell, mesh and strain | 62.34 − 62.13 | 0.21 |
| Bulk modulus, quasi-harmonic over volume (GPa) | the fit's range | 57.21 − 56.20 | 1.01 |

A value's bar is the root of the sum of the squares of its changes, and at least one in the last place that is printed.

### The polymorph's values

| At 300 K | Value | Error bar | The bar covers |
| --- | --- | --- | --- |
| Volume expansion, first order (10⁻⁶/K) | 44.9 | ±6.0 | supercell, mesh and strain; the two theories |
| Volume expansion, quasi-harmonic over volume (10⁻⁶/K) | 50.9 | ±6.2 | the two theories; the fit's range |
| Grüneisen parameter, αBV/Cv | 1.17 | ±0.16 | supercell, mesh and strain; the two theories |
| Cp (J/(K mol of atoms)) | 19.45 | ±0.09 | supercell, mesh and strain; the expansion's bar |
| Vibrational entropy (J/(K mol of atoms)) | 24.44 | ±0.01 | supercell, mesh and strain |
| Static bulk modulus (GPa) | 62.1 | ±0.2 | supercell, mesh and strain |
| Bulk modulus, quasi-harmonic over volume (GPa) | 56.2 | ±1.0 | the fit's range |
| Cp (J/(g K)) | 0.403 | ±0.002 | supercell, mesh and strain; the expansion's bar |
| Debye temperature of the hot limit, from the mean square frequency (K) | 819 | not calculated | nothing |

The linear expansion of S185 at 300 K, to first order and in 10⁻⁶/K, is:

| Run | Along a | Along b | Along c | Least principal value | Middle | Greatest |
| --- | --- | --- | --- | --- | --- | --- |
| Main | 22.5 | 23.1 | 3.2 | −1.0 | 22.5 | 23.4 |
| Repeated with other settings | 21.5 | 28.5 | 0.8 | −4.1 | 20.1 | 29.7 |

As a test, six supercells were drawn from the harmonic phonons' own distribution of displacements, with zero-point motion. This is the rms force that the harmonic constants miss in them, as a share of the whole, at the first of 100, 300 and 600 K where it passes 40%. The test's supercell is smaller than the phonons', and has harmonic constants of its own. A large share need not shift an element's mean frequency much.

| T (K) | All atoms of S185 | O | K | V | Ag | Au | Tl |
| --- | --- | --- | --- | --- | --- | --- | --- |
| 300 | 26% | 25% | 31% | 25% | 57% | 30% | 33% |

No bar covers anharmonicity beyond the quasi-harmonic level or the functional's error. For Ag in S185 57% of the rms force isn't harmonic at 300 K, so that element's motion is rough from there. No separate long-range electric term is added to the phonons, so the splitting of longitudinal from transverse optical modes is missing at Γ and rough near it. Values above room temperature assume that the phase survives.

## Thermal conductivity of the lattice of polymorph S185

The phonons here are calculated in the learned interatomic potential that was used for the structure search.

Phonons carry heat in two ways. Each mode travels as a particle until it is scattered, which gives κ = Σ c·v·v·τ/V from its heat capacity c, group velocity v and lifetime τ. Where branches lie closer together than their widths, heat also passes between them like a wave. That second part, the coherence, comes from the terms of the Green–Kubo formula that join two different branches at one wave vector, each weighted by a Lorentzian of their difference in frequency with the sum of their widths. It is negligible in simple crystals, but its share grows with temperature, and it can dominate in large or soft cells. Both need the modes' widths, and so the cubic part of the energy.

### Polymorph S185

The structure (60 atoms in the primitive cell) is at rest in the potential, and its harmonic constants come from a supercell of 3000 atoms.

#### How anharmonic it is

Six supercells were drawn at each temperature from the harmonic phonons' own distribution of displacements, with zero-point motion and without modes under 0.3 THz. The measure is the rms of the force that the harmonic constants miss, over the rms of the whole force. The test's supercell is smaller than the phonons', and has harmonic constants of its own. Perturbation theory is taken here to be rough where that passes 0.4.

| T (K) | All atoms | O | K | V | Ag | Au | Tl |
| --- | --- | --- | --- | --- | --- | --- | --- |
| 100 | 0.181 | 0.177 | 0.235 | 0.181 | 0.309 | 0.201 | 0.230 |
| 300 | 0.258 | 0.253 | 0.315 | 0.249 | 0.571 | 0.300 | 0.327 |
| 600 | 0.391 | 0.386 | 0.452 | 0.362 | 0.718 | 0.428 | 0.480 |

#### Third-order force constants

Each atom of the primitive cell was moved by ±0.03 Å along each axis, together with each atom within 4.99 Å of it, in a supercell of 180 atoms. That took 85,392 supercells. From the force F on a third atom, Φ = −[F(+,+) − F(+,−) − F(−,+) + F(−,−)]/(4h²), where h is the step. The constants were kept for the 47,724 ordered sets of three atoms, the first in the primitive cell, that all lie within that range of one another. They should not depend on the order of the three, and averaging over the orders changed them by 0.45%. They should also sum to zero over any one atom, since moving the whole crystal costs nothing. The cut-off breaks that rule slightly, and restoring it changed them by 1.38%.

#### Widths

A mode decays into two others, or merges with one, at a rate given by the golden rule, and its width is that rate over 2π. The sum runs over a mesh of 64 wave vectors, of which 36 are distinct, with tetrahedra for the conservation of energy. Natural isotopes add a width that doesn't depend on temperature. Widths here are full widths in THz, and a lifetime is τ = 1/(2π × width). These are the optical modes at Γ. The rule fails for a mode that is wider than its frequency, and overstates the isotopes' width in a flat branch. No separate long-range electric term is added to the phonons, so the splitting of longitudinal from transverse optical modes is missing at Γ and rough near it.

| Mode | THz | Width at 100 K | 300 K | 600 K | From isotopes | Lifetime at 300 K (ps) |
| --- | --- | --- | --- | --- | --- | --- |
| 4 | 0.87 | 0.0498 | 0.1624 | 0.3284 | 0.0001 | 0.980 |
| 5 | 0.91 | 0.0133 | 0.0440 | 0.0892 | 0.0001 | 3.61 |
| 6 | 0.94 | 0.0247 | 0.0808 | 0.1635 | 0.0002 | 1.96 |
| 7 | 1.06 | 0.0233 | 0.0762 | 0.1543 | 0.0001 | 2.09 |
| 8 | 1.11 | 0.0206 | 0.0680 | 0.1377 | 0.0001 | 2.34 |
| 9 | 1.17 | 0.0373 | 0.1200 | 0.2421 | 0.0001 | 1.33 |
| 10 | 1.32 | 0.0392 | 0.1275 | 0.2579 | 0.0003 | 1.25 |
| 11 | 1.36 | 0.0147 | 0.0496 | 0.1011 | 0.0002 | 3.19 |
| 12 | 1.49 | 0.0155 | 0.0528 | 0.1076 | 0.0000 | 3.01 |
| 13 | 1.54 | 0.0202 | 0.0690 | 0.1405 | 0.0002 | 2.30 |
| 14 | 1.55 | 0.0199 | 0.0692 | 0.1416 | 0.0000 | 2.30 |
| 15 | 1.67 | 0.0204 | 0.0693 | 0.1411 | 0.0001 | 2.30 |
| 16 | 1.68 | 0.0333 | 0.1116 | 0.2265 | 0.0003 | 1.42 |
| 17 | 1.71 | 0.0506 | 0.1693 | 0.3441 | 0.0000 | 0.940 |
| 18 | 1.79 | 0.0352 | 0.1183 | 0.2407 | 0.0002 | 1.34 |
| 19 | 1.86 | 0.0477 | 0.1509 | 0.3043 | 0.0002 | 1.05 |
| 20 | 1.87 | 0.0307 | 0.1026 | 0.2083 | 0.0004 | 1.54 |
| 21 | 1.89 | 0.0540 | 0.1713 | 0.3452 | 0.0003 | 0.928 |
| 22 | 1.94 | 0.0439 | 0.1471 | 0.2987 | 0.0002 | 1.08 |
| 23 | 1.95 | 0.0566 | 0.1816 | 0.3666 | 0.0004 | 0.875 |
| 24 | 2.00 | 0.0519 | 0.1716 | 0.3481 | 0.0003 | 0.926 |
| 25 | 2.11 | 0.0535 | 0.1725 | 0.3487 | 0.0002 | 0.922 |
| 26 | 2.18 | 0.0408 | 0.1368 | 0.2788 | 0.0002 | 1.16 |
| 27 | 2.25 | 0.0556 | 0.1819 | 0.3690 | 0.0001 | 0.874 |
| 28 | 2.27 | 0.0413 | 0.1383 | 0.2817 | 0.0001 | 1.15 |
| 29 | 2.32 | 0.0628 | 0.2035 | 0.4123 | 0.0001 | 0.782 |
| 30 | 2.40 | 0.0391 | 0.1316 | 0.2678 | 0.0001 | 1.21 |
| 31 | 2.50 | 0.0611 | 0.2010 | 0.4081 | 0.0002 | 0.791 |
| 32 | 2.64 | 0.0788 | 0.2576 | 0.5223 | 0.0000 | 0.618 |
| 33 | 2.80 | 0.0662 | 0.2210 | 0.4503 | 0.0006 | 0.718 |
| 34 | 2.99 | 0.0912 | 0.2993 | 0.6076 | 0.0003 | 0.531 |
| 35 | 3.01 | 0.0790 | 0.2546 | 0.5154 | 0.0023 | 0.619 |
| 36 | 3.20 | 0.0577 | 0.1986 | 0.4055 | 0.0002 | 0.801 |
| 37 | 3.22 | 0.0830 | 0.2745 | 0.5580 | 0.0002 | 0.579 |
| 38 | 3.32 | 0.0779 | 0.2610 | 0.5332 | 0.0000 | 0.610 |
| 39 | 3.46 | 0.1328 | 0.4342 | 0.8814 | 0.0005 | 0.366 |
| 40 | 3.48 | 0.0878 | 0.2963 | 0.6043 | 0.0003 | 0.537 |
| 41 | 3.63 | 0.0725 | 0.2492 | 0.5102 | 0.0013 | 0.635 |
| 42 | 3.74 | 0.1237 | 0.4117 | 0.8380 | 0.0012 | 0.385 |
| 43 | 3.88 | 0.0914 | 0.3049 | 0.6207 | 0.0001 | 0.522 |
| 44 | 3.96 | 0.1156 | 0.3966 | 0.8122 | 0.0004 | 0.401 |
| 45 | 4.03 | 0.1316 | 0.4182 | 0.8456 | 0.0007 | 0.380 |
| 46 | 4.12 | 0.1069 | 0.3649 | 0.7476 | 0.0008 | 0.435 |
| 47 | 4.21 | 0.0779 | 0.2683 | 0.5492 | 0.0014 | 0.590 |
| 48 | 4.24 | 0.0859 | 0.3010 | 0.6186 | 0.0001 | 0.529 |
| 49 | 4.30 | 0.0731 | 0.2510 | 0.5143 | 0.0008 | 0.632 |
| 50 | 4.49 | 0.0841 | 0.2851 | 0.5835 | 0.0003 | 0.558 |
| 51 | 4.55 | 0.1392 | 0.4597 | 0.9365 | 0.0002 | 0.346 |
| 52 | 4.60 | 0.1035 | 0.3373 | 0.6862 | 0.0001 | 0.472 |
| 53 | 4.65 | 0.1124 | 0.3641 | 0.7391 | 0.0002 | 0.437 |
| 54 | 4.76 | 0.0817 | 0.2755 | 0.5644 | 0.0001 | 0.577 |
| 55 | 4.83 | 0.0965 | 0.3234 | 0.6619 | 0.0002 | 0.492 |
| 56 | 4.90 | 0.0799 | 0.2698 | 0.5523 | 0.0001 | 0.590 |
| 57 | 5.15 | 0.0953 | 0.3081 | 0.6264 | 0.0024 | 0.513 |
| 58 | 5.26 | 0.0755 | 0.2526 | 0.5167 | 0.0017 | 0.626 |
| 59 | 5.46 | 0.0959 | 0.3180 | 0.6514 | 0.0003 | 0.500 |
| 60 | 5.50 | 0.1167 | 0.3868 | 0.7904 | 0.0003 | 0.411 |
| 61 | 5.60 | 0.1059 | 0.3473 | 0.7100 | 0.0003 | 0.458 |
| 62 | 5.61 | 0.1009 | 0.3245 | 0.6619 | 0.0003 | 0.490 |
| 63 | 5.73 | 0.0979 | 0.3347 | 0.6879 | 0.0005 | 0.475 |
| 64 | 5.88 | 0.1316 | 0.4351 | 0.8906 | 0.0002 | 0.366 |
| 65 | 5.95 | 0.1418 | 0.4631 | 0.9466 | 0.0003 | 0.343 |
| 66 | 5.99 | 0.0834 | 0.2696 | 0.5502 | 0.0002 | 0.590 |
| 67 | 6.15 | 0.1365 | 0.4491 | 0.9197 | 0.0003 | 0.354 |
| 68 | 6.19 | 0.1158 | 0.3842 | 0.7905 | 0.0002 | 0.414 |
| 69 | 6.22 | 0.1148 | 0.3747 | 0.7660 | 0.0003 | 0.424 |
| 70 | 6.42 | 0.1391 | 0.4388 | 0.8925 | 0.0005 | 0.362 |
| 71 | 6.53 | 0.1146 | 0.3857 | 0.7944 | 0.0004 | 0.412 |
| 72 | 6.65 | 0.1405 | 0.4485 | 0.9155 | 0.0003 | 0.355 |
| 73 | 6.71 | 0.1022 | 0.3407 | 0.7011 | 0.0004 | 0.467 |
| 74 | 6.86 | 0.0988 | 0.3285 | 0.6772 | 0.0004 | 0.484 |
| 75 | 6.91 | 0.1171 | 0.3791 | 0.7771 | 0.0014 | 0.418 |
| 76 | 6.97 | 0.1139 | 0.3578 | 0.7289 | 0.0008 | 0.444 |
| 77 | 6.99 | 0.0897 | 0.2878 | 0.5881 | 0.0005 | 0.552 |
| 78 | 7.05 | 0.0965 | 0.3106 | 0.6356 | 0.0001 | 0.512 |
| 79 | 7.14 | 0.1223 | 0.3799 | 0.7748 | 0.0006 | 0.418 |
| 80 | 7.23 | 0.1269 | 0.4042 | 0.8263 | 0.0009 | 0.393 |
| 81 | 7.28 | 0.0997 | 0.3139 | 0.6408 | 0.0000 | 0.507 |
| 82 | 7.41 | 0.0983 | 0.3149 | 0.6461 | 0.0003 | 0.505 |
| 83 | 7.44 | 0.0953 | 0.3062 | 0.6278 | 0.0024 | 0.516 |
| 84 | 7.63 | 0.1253 | 0.3980 | 0.8167 | 0.0006 | 0.399 |
| 85 | 7.69 | 0.1007 | 0.3286 | 0.6770 | 0.0003 | 0.484 |
| 86 | 7.78 | 0.1257 | 0.4055 | 0.8366 | 0.0007 | 0.392 |
| 87 | 7.85 | 0.1051 | 0.3270 | 0.6704 | 0.0000 | 0.487 |
| 88 | 8.05 | 0.1056 | 0.3491 | 0.7231 | 0.0004 | 0.455 |
| 89 | 8.13 | 0.1230 | 0.3822 | 0.7792 | 0.0000 | 0.416 |
| 90 | 8.28 | 0.1208 | 0.3815 | 0.7847 | 0.0007 | 0.416 |
| 91 | 8.47 | 0.1090 | 0.3444 | 0.7122 | 0.0006 | 0.461 |
| 92 | 8.52 | 0.1461 | 0.4374 | 0.8909 | 0.0006 | 0.363 |
| 93 | 8.61 | 0.1143 | 0.3387 | 0.6919 | 0.0005 | 0.469 |
| 94 | 8.87 | 0.1074 | 0.3274 | 0.6731 | 0.0009 | 0.485 |
| 95 | 9.18 | 0.0981 | 0.3076 | 0.6331 | 0.0007 | 0.516 |
| 96 | 9.19 | 0.1703 | 0.5073 | 1.0379 | 0.0007 | 0.313 |
| 97 | 9.40 | 0.1212 | 0.3577 | 0.7281 | 0.0009 | 0.444 |
| 98 | 9.50 | 0.0958 | 0.2967 | 0.6122 | 0.0004 | 0.536 |
| 99 | 9.61 | 0.1202 | 0.3722 | 0.7638 | 0.0006 | 0.427 |
| 100 | 9.76 | 0.1190 | 0.3544 | 0.7286 | 0.0031 | 0.445 |
| 101 | 10.03 | 0.1021 | 0.2935 | 0.5968 | 0.0019 | 0.539 |
| 102 | 10.34 | 0.1031 | 0.3050 | 0.6221 | 0.0005 | 0.521 |
| 103 | 10.47 | 0.1424 | 0.4070 | 0.8250 | 0.0004 | 0.391 |
| 104 | 10.64 | 0.1106 | 0.3597 | 0.7601 | 0.0016 | 0.440 |
| 105 | 10.84 | 0.1813 | 0.5095 | 1.0320 | 0.0007 | 0.312 |
| 106 | 10.87 | 0.1518 | 0.4276 | 0.8690 | 0.0003 | 0.372 |
| 107 | 11.04 | 0.1258 | 0.3766 | 0.7813 | 0.0015 | 0.421 |
| 108 | 11.13 | 0.1277 | 0.3500 | 0.7085 | 0.0018 | 0.452 |
| 109 | 11.26 | 0.1294 | 0.3627 | 0.7378 | 0.0005 | 0.438 |
| 110 | 11.30 | 0.1665 | 0.4529 | 0.9154 | 0.0017 | 0.350 |
| 111 | 11.42 | 0.1431 | 0.4062 | 0.8296 | 0.0016 | 0.390 |
| 112 | 11.56 | 0.1331 | 0.3643 | 0.7419 | 0.0010 | 0.436 |
| 113 | 11.68 | 0.1810 | 0.4989 | 1.0063 | 0.0012 | 0.318 |
| 114 | 11.73 | 0.1361 | 0.3643 | 0.7400 | 0.0021 | 0.434 |
| 115 | 11.81 | 0.1260 | 0.3308 | 0.6659 | 0.0013 | 0.479 |
| 116 | 12.07 | 0.1155 | 0.3204 | 0.6608 | 0.0007 | 0.496 |
| 117 | 12.13 | 0.1463 | 0.4142 | 0.8583 | 0.0003 | 0.384 |
| 118 | 12.26 | 0.1662 | 0.4675 | 0.9558 | 0.0019 | 0.339 |
| 119 | 12.29 | 0.1722 | 0.4483 | 0.8991 | 0.0011 | 0.354 |
| 120 | 12.36 | 0.1470 | 0.3778 | 0.7599 | 0.0008 | 0.420 |
| 121 | 12.41 | 0.1313 | 0.3519 | 0.7158 | 0.0025 | 0.449 |
| 122 | 12.59 | 0.1570 | 0.4029 | 0.8103 | 0.0004 | 0.395 |
| 123 | 12.61 | 0.1737 | 0.4643 | 0.9408 | 0.0035 | 0.340 |
| 124 | 12.68 | 0.1548 | 0.4341 | 0.8920 | 0.0006 | 0.366 |
| 125 | 12.73 | 0.2183 | 0.5307 | 1.0525 | 0.0030 | 0.298 |
| 126 | 12.97 | 0.1781 | 0.4631 | 0.9351 | 0.0018 | 0.342 |
| 127 | 13.07 | 0.2060 | 0.5185 | 1.0343 | 0.0000 | 0.307 |
| 128 | 13.24 | 0.1929 | 0.5062 | 1.0225 | 0.0000 | 0.314 |
| 129 | 13.35 | 0.1576 | 0.4121 | 0.8351 | 0.0043 | 0.382 |
| 130 | 13.47 | 0.1703 | 0.4140 | 0.8249 | 0.0034 | 0.381 |
| 131 | 13.51 | 0.1682 | 0.4074 | 0.8104 | 0.0030 | 0.388 |
| 132 | 13.75 | 0.1975 | 0.4827 | 0.9586 | 0.0002 | 0.330 |
| 133 | 13.92 | 0.1753 | 0.4202 | 0.8316 | 0.0010 | 0.378 |
| 134 | 14.05 | 0.2055 | 0.4836 | 0.9553 | 0.0019 | 0.328 |
| 135 | 14.13 | 0.1891 | 0.4645 | 0.9275 | 0.0013 | 0.342 |
| 136 | 14.36 | 0.1679 | 0.4021 | 0.7956 | 0.0003 | 0.395 |
| 137 | 14.44 | 0.2073 | 0.4781 | 0.9374 | 0.0031 | 0.331 |
| 138 | 14.47 | 0.1795 | 0.4190 | 0.8250 | 0.0033 | 0.377 |
| 139 | 14.67 | 0.2063 | 0.4668 | 0.9119 | 0.0047 | 0.338 |
| 140 | 14.84 | 0.2405 | 0.5580 | 1.0972 | 0.0062 | 0.282 |
| 141 | 15.11 | 0.2516 | 0.5572 | 1.0826 | 0.0075 | 0.282 |
| 142 | 15.20 | 0.1805 | 0.4127 | 0.8082 | 0.0000 | 0.386 |
| 143 | 15.60 | 0.2511 | 0.6585 | 1.3455 | 0.0005 | 0.242 |
| 144 | 16.05 | 0.2287 | 0.5172 | 1.0153 | 0.0052 | 0.305 |
| 145 | 16.12 | 0.2227 | 0.5245 | 1.0402 | 0.0002 | 0.303 |
| 146 | 16.14 | 0.2263 | 0.5439 | 1.0830 | 0.0002 | 0.292 |
| 147 | 19.52 | 0.3300 | 0.6508 | 1.2309 | 0.0080 | 0.242 |
| 148 | 19.74 | 0.2687 | 0.6037 | 1.1794 | 0.0033 | 0.262 |
| 149 | 20.59 | 0.2793 | 0.5781 | 1.1017 | 0.0077 | 0.272 |
| 150 | 20.90 | 0.2658 | 0.5409 | 1.0285 | 0.0061 | 0.291 |
| 151 | 21.23 | 0.4013 | 0.6995 | 1.2789 | 0.0217 | 0.221 |
| 152 | 21.52 | 0.3784 | 0.6974 | 1.2917 | 0.0006 | 0.228 |
| 153 | 21.61 | 0.2770 | 0.5292 | 0.9895 | 0.0176 | 0.291 |
| 154 | 21.80 | 0.2948 | 0.5766 | 1.0803 | 0.0035 | 0.274 |
| 155 | 21.91 | 0.3258 | 0.5971 | 1.1033 | 0.0035 | 0.265 |
| 156 | 22.52 | 0.2712 | 0.5168 | 0.9599 | 0.0072 | 0.304 |
| 157 | 22.69 | 0.3769 | 0.6608 | 1.2027 | 0.0131 | 0.236 |
| 158 | 22.78 | 0.2679 | 0.5045 | 0.9343 | 0.0002 | 0.315 |
| 159 | 23.04 | 0.3214 | 0.5951 | 1.0982 | 0.0049 | 0.265 |
| 160 | 23.93 | 0.2323 | 0.4129 | 0.7493 | 0.0063 | 0.380 |
| 161 | 24.10 | 0.2268 | 0.4126 | 0.7525 | 0.0116 | 0.375 |
| 162 | 24.26 | 0.2116 | 0.3714 | 0.6717 | 0.0095 | 0.418 |
| 163 | 24.45 | 0.2501 | 0.4560 | 0.8330 | 0.0024 | 0.347 |
| 164 | 24.89 | 0.1769 | 0.3340 | 0.6150 | 0.0228 | 0.446 |
| 165 | 25.20 | 0.1169 | 0.2351 | 0.4404 | 0.0000 | 0.677 |
| 166 | 25.60 | 0.1862 | 0.3470 | 0.6370 | 0.0212 | 0.432 |
| 167 | 25.88 | 0.2045 | 0.3901 | 0.7192 | 0.0120 | 0.396 |
| 168 | 26.08 | 0.1258 | 0.2425 | 0.4467 | 0.0232 | 0.599 |
| 169 | 26.24 | 0.2087 | 0.3768 | 0.6828 | 0.0073 | 0.414 |
| 170 | 26.47 | 0.1144 | 0.2064 | 0.3730 | 0.0000 | 0.771 |
| 171 | 26.67 | 0.1184 | 0.2233 | 0.4085 | 0.0148 | 0.668 |
| 172 | 26.86 | 0.1056 | 0.2053 | 0.3783 | 0.0274 | 0.684 |
| 173 | 26.98 | 0.1425 | 0.2670 | 0.4862 | 0.0385 | 0.521 |
| 174 | 27.11 | 0.1043 | 0.1876 | 0.3385 | 0.0309 | 0.729 |
| 175 | 27.26 | 0.1099 | 0.2051 | 0.3729 | 0.0077 | 0.748 |
| 176 | 27.50 | 0.1289 | 0.2130 | 0.3747 | 0.0180 | 0.689 |
| 177 | 27.61 | 0.0983 | 0.1875 | 0.3431 | 0.0015 | 0.842 |
| 178 | 28.01 | 0.0969 | 0.1598 | 0.2803 | 0.0022 | 0.982 |
| 179 | 28.19 | 0.0696 | 0.1314 | 0.2383 | 0.0000 | 1.21 |
| 180 | 28.54 | 0.0784 | 0.1532 | 0.2802 | 0.0304 | 0.867 |

Over the whole mesh at 300 K, with the branches numbered by frequency and the means weighted by heat capacity:

| Branch | Mean THz | Heat capacity (kJ/(m³ K)) | Mean speed (km/s) | Mean width (THz) | Particle conductivity (mW/(m K)) |
| --- | --- | --- | --- | --- | --- |
| 1 | 0.70 | 17.0 | 0.937 | 0.0647 | 22.9 |
| 2 | 0.80 | 17.0 | 0.655 | 0.0707 | 18.2 |
| 3 | 0.90 | 17.0 | 0.230 | 0.0881 | 0.8 |
| 4 | 0.95 | 17.3 | 0.255 | 0.0803 | 1.1 |
| 5 | 1.00 | 17.2 | 0.225 | 0.0827 | 0.9 |
| 6 | 1.05 | 17.2 | 0.274 | 0.0863 | 1.2 |
| 7 | 1.11 | 17.2 | 0.340 | 0.0739 | 2.3 |
| 8 | 1.17 | 17.2 | 0.204 | 0.0798 | 0.7 |
| 9 | 1.24 | 17.2 | 0.282 | 0.0720 | 2.1 |
| 10 | 1.32 | 17.2 | 0.249 | 0.0732 | 1.2 |
| 11 | 1.38 | 17.2 | 0.229 | 0.0652 | 1.1 |
| 12 | 1.46 | 17.2 | 0.245 | 0.0711 | 1.1 |
| 13 | 1.53 | 17.2 | 0.279 | 0.0793 | 1.3 |
| 14 | 1.58 | 17.2 | 0.169 | 0.0819 | 0.5 |
| 15 | 1.63 | 17.2 | 0.224 | 0.0948 | 0.7 |
| 16 | 1.69 | 17.2 | 0.213 | 0.1093 | 0.5 |
| 17 | 1.74 | 17.2 | 0.221 | 0.1186 | 0.6 |
| 18 | 1.79 | 17.2 | 0.201 | 0.1288 | 0.4 |
| 19 | 1.84 | 17.2 | 0.202 | 0.1392 | 0.4 |
| 20 | 1.87 | 17.2 | 0.215 | 0.1390 | 0.5 |
| 21 | 1.92 | 17.1 | 0.209 | 0.1621 | 0.3 |
| 22 | 1.96 | 17.1 | 0.155 | 0.1690 | 0.2 |
| 23 | 2.00 | 17.1 | 0.179 | 0.1608 | 0.3 |
| 24 | 2.04 | 17.1 | 0.179 | 0.1493 | 0.3 |
| 25 | 2.10 | 17.1 | 0.263 | 0.1527 | 0.5 |
| 26 | 2.17 | 17.1 | 0.321 | 0.1593 | 0.9 |
| 27 | 2.25 | 17.1 | 0.212 | 0.1605 | 0.4 |
| 28 | 2.31 | 17.1 | 0.225 | 0.1475 | 0.4 |
| 29 | 2.38 | 17.1 | 0.217 | 0.1615 | 0.4 |
| 30 | 2.49 | 17.1 | 0.504 | 0.2081 | 1.8 |
| 31 | 2.59 | 17.0 | 0.380 | 0.2334 | 0.8 |
| 32 | 2.70 | 17.0 | 0.371 | 0.2473 | 0.7 |
| 33 | 2.82 | 17.0 | 0.367 | 0.2461 | 0.7 |
| 34 | 2.92 | 17.0 | 0.425 | 0.2576 | 0.9 |
| 35 | 3.00 | 17.0 | 0.406 | 0.2334 | 1.0 |
| 36 | 3.11 | 16.9 | 0.486 | 0.2593 | 1.2 |
| 37 | 3.25 | 16.9 | 0.400 | 0.2875 | 0.7 |
| 38 | 3.37 | 16.9 | 0.403 | 0.3151 | 0.6 |
| 39 | 3.47 | 16.8 | 0.409 | 0.2940 | 0.7 |
| 40 | 3.57 | 16.8 | 0.398 | 0.3075 | 0.7 |
| 41 | 3.66 | 16.8 | 0.425 | 0.3012 | 0.7 |
| 42 | 3.77 | 16.8 | 0.456 | 0.3212 | 0.9 |
| 43 | 3.85 | 16.7 | 0.359 | 0.3295 | 0.5 |
| 44 | 3.93 | 16.7 | 0.333 | 0.3378 | 0.4 |
| 45 | 4.02 | 16.7 | 0.379 | 0.3249 | 0.6 |
| 46 | 4.12 | 16.7 | 0.378 | 0.3251 | 0.5 |
| 47 | 4.21 | 16.6 | 0.312 | 0.3301 | 0.4 |
| 48 | 4.30 | 16.6 | 0.393 | 0.3272 | 0.6 |
| 49 | 4.40 | 16.6 | 0.383 | 0.3151 | 0.5 |
| 50 | 4.51 | 16.6 | 0.348 | 0.3266 | 0.4 |
| 51 | 4.61 | 16.5 | 0.532 | 0.3270 | 1.1 |
| 52 | 4.69 | 16.5 | 0.460 | 0.3271 | 0.9 |
| 53 | 4.78 | 16.5 | 0.509 | 0.3312 | 0.9 |
| 54 | 4.88 | 16.4 | 0.547 | 0.3191 | 1.2 |
| 55 | 4.95 | 16.4 | 0.478 | 0.3314 | 0.8 |
| 56 | 5.05 | 16.4 | 0.536 | 0.3084 | 1.1 |
| 57 | 5.15 | 16.3 | 0.505 | 0.3162 | 1.0 |
| 58 | 5.30 | 16.3 | 0.404 | 0.3561 | 0.5 |
| 59 | 5.40 | 16.2 | 0.363 | 0.3554 | 0.4 |
| 60 | 5.48 | 16.2 | 0.310 | 0.3443 | 0.3 |
| 61 | 5.55 | 16.2 | 0.321 | 0.3741 | 0.3 |
| 62 | 5.64 | 16.2 | 0.431 | 0.3612 | 0.6 |
| 63 | 5.74 | 16.1 | 0.456 | 0.3678 | 0.7 |
| 64 | 5.84 | 16.1 | 0.304 | 0.3317 | 0.3 |
| 65 | 5.95 | 16.0 | 0.285 | 0.3599 | 0.3 |
| 66 | 6.06 | 16.0 | 0.319 | 0.4167 | 0.3 |
| 67 | 6.17 | 15.9 | 0.347 | 0.3903 | 0.4 |
| 68 | 6.26 | 15.9 | 0.407 | 0.3846 | 0.6 |
| 69 | 6.35 | 15.9 | 0.377 | 0.3915 | 0.4 |
| 70 | 6.45 | 15.8 | 0.366 | 0.3792 | 0.5 |
| 71 | 6.53 | 15.8 | 0.367 | 0.3713 | 0.4 |
| 72 | 6.64 | 15.7 | 0.242 | 0.3499 | 0.2 |
| 73 | 6.74 | 15.7 | 0.229 | 0.3682 | 0.1 |
| 74 | 6.83 | 15.7 | 0.264 | 0.3347 | 0.2 |
| 75 | 6.90 | 15.6 | 0.235 | 0.3420 | 0.2 |
| 76 | 6.96 | 15.6 | 0.271 | 0.3563 | 0.2 |
| 77 | 7.02 | 15.6 | 0.259 | 0.3614 | 0.2 |
| 78 | 7.10 | 15.5 | 0.198 | 0.3400 | 0.1 |
| 79 | 7.17 | 15.5 | 0.190 | 0.3412 | 0.1 |
| 80 | 7.24 | 15.5 | 0.220 | 0.3404 | 0.2 |
| 81 | 7.34 | 15.4 | 0.227 | 0.3436 | 0.2 |
| 82 | 7.43 | 15.4 | 0.164 | 0.3351 | 0.1 |
| 83 | 7.50 | 15.4 | 0.219 | 0.3503 | 0.2 |
| 84 | 7.61 | 15.3 | 0.199 | 0.3652 | 0.1 |
| 85 | 7.70 | 15.3 | 0.178 | 0.3484 | 0.1 |
| 86 | 7.79 | 15.2 | 0.288 | 0.3701 | 0.3 |
| 87 | 7.91 | 15.2 | 0.225 | 0.3390 | 0.2 |
| 88 | 8.03 | 15.1 | 0.350 | 0.3812 | 0.3 |
| 89 | 8.24 | 15.0 | 0.344 | 0.3797 | 0.4 |
| 90 | 8.40 | 14.9 | 0.316 | 0.4004 | 0.3 |
| 91 | 8.55 | 14.8 | 0.533 | 0.4013 | 0.9 |
| 92 | 8.75 | 14.7 | 0.695 | 0.3328 | 1.8 |
| 93 | 8.89 | 14.6 | 0.687 | 0.3510 | 1.8 |
| 94 | 9.02 | 14.6 | 0.722 | 0.3777 | 1.9 |
| 95 | 9.21 | 14.5 | 0.241 | 0.3895 | 0.2 |
| 96 | 9.34 | 14.4 | 0.677 | 0.3598 | 1.5 |
| 97 | 9.48 | 14.3 | 0.399 | 0.3687 | 0.5 |
| 98 | 9.62 | 14.2 | 0.376 | 0.3471 | 0.5 |
| 99 | 9.72 | 14.2 | 0.387 | 0.3474 | 0.5 |
| 100 | 9.82 | 14.1 | 0.483 | 0.3277 | 0.9 |
| 101 | 9.98 | 14.0 | 0.513 | 0.3286 | 0.9 |
| 102 | 10.19 | 13.9 | 0.520 | 0.3262 | 0.9 |
| 103 | 10.33 | 13.8 | 0.606 | 0.3968 | 1.0 |
| 104 | 10.52 | 13.7 | 0.802 | 0.4084 | 1.8 |
| 105 | 10.63 | 13.7 | 1.021 | 0.4413 | 2.6 |
| 106 | 10.73 | 13.6 | 0.621 | 0.3596 | 1.0 |
| 107 | 10.90 | 13.5 | 0.478 | 0.3726 | 0.7 |
| 108 | 11.04 | 13.4 | 0.417 | 0.3412 | 0.5 |
| 109 | 11.15 | 13.3 | 0.762 | 0.3635 | 1.9 |
| 110 | 11.24 | 13.3 | 0.684 | 0.3968 | 1.8 |
| 111 | 11.37 | 13.2 | 0.375 | 0.3716 | 0.6 |
| 112 | 11.47 | 13.2 | 0.280 | 0.4150 | 0.2 |
| 113 | 11.58 | 13.1 | 0.481 | 0.4299 | 0.7 |
| 114 | 11.70 | 13.0 | 0.438 | 0.3840 | 0.5 |
| 115 | 11.76 | 13.0 | 0.332 | 0.4036 | 0.4 |
| 116 | 11.89 | 12.9 | 0.334 | 0.4167 | 0.3 |
| 117 | 12.00 | 12.8 | 0.388 | 0.4019 | 0.4 |
| 118 | 12.14 | 12.7 | 0.466 | 0.4101 | 0.6 |
| 119 | 12.25 | 12.7 | 0.257 | 0.4097 | 0.2 |
| 120 | 12.32 | 12.6 | 0.220 | 0.4309 | 0.1 |
| 121 | 12.42 | 12.6 | 0.229 | 0.4051 | 0.1 |
| 122 | 12.53 | 12.5 | 0.152 | 0.4201 | 0.1 |
| 123 | 12.62 | 12.4 | 0.150 | 0.4408 | 0.1 |
| 124 | 12.72 | 12.4 | 0.184 | 0.4827 | 0.1 |
| 125 | 12.86 | 12.3 | 0.265 | 0.5170 | 0.2 |
| 126 | 12.99 | 12.2 | 0.262 | 0.4788 | 0.1 |
| 127 | 13.15 | 12.1 | 0.289 | 0.5494 | 0.1 |
| 128 | 13.29 | 12.0 | 0.218 | 0.4606 | 0.1 |
| 129 | 13.37 | 12.0 | 0.186 | 0.4456 | 0.1 |
| 130 | 13.49 | 11.9 | 0.299 | 0.4221 | 0.2 |
| 131 | 13.61 | 11.8 | 0.392 | 0.4197 | 0.3 |
| 132 | 13.86 | 11.7 | 0.441 | 0.4888 | 0.3 |
| 133 | 14.00 | 11.6 | 0.392 | 0.4457 | 0.3 |
| 134 | 14.11 | 11.5 | 0.545 | 0.4725 | 0.7 |
| 135 | 14.27 | 11.4 | 0.354 | 0.4674 | 0.3 |
| 136 | 14.46 | 11.3 | 0.544 | 0.4473 | 0.6 |
| 137 | 14.54 | 11.2 | 0.419 | 0.4721 | 0.3 |
| 138 | 14.63 | 11.2 | 0.572 | 0.4785 | 0.6 |
| 139 | 14.75 | 11.1 | 0.342 | 0.5166 | 0.2 |
| 140 | 14.87 | 11.0 | 0.266 | 0.5302 | 0.1 |
| 141 | 15.14 | 10.8 | 0.277 | 0.4379 | 0.2 |
| 142 | 15.29 | 10.7 | 0.329 | 0.5019 | 0.2 |
| 143 | 15.71 | 10.5 | 1.048 | 0.5644 | 1.7 |
| 144 | 15.94 | 10.3 | 0.987 | 0.4991 | 1.9 |
| 145 | 16.86 | 9.7 | 3.332 | 0.6111 | 15.4 |
| 146 | 17.64 | 9.2 | 4.823 | 0.6216 | 33.2 |
| 147 | 19.42 | 8.2 | 1.860 | 0.6042 | 5.0 |
| 148 | 19.93 | 7.9 | 1.283 | 0.6555 | 1.9 |
| 149 | 20.54 | 7.5 | 0.811 | 0.6172 | 0.9 |
| 150 | 20.85 | 7.4 | 0.573 | 0.5787 | 0.4 |
| 151 | 21.24 | 7.1 | 0.386 | 0.6790 | 0.1 |
| 152 | 21.42 | 7.0 | 0.407 | 0.5904 | 0.2 |
| 153 | 21.66 | 6.9 | 0.550 | 0.6810 | 0.3 |
| 154 | 21.91 | 6.8 | 0.887 | 0.6468 | 0.6 |
| 155 | 22.16 | 6.7 | 0.703 | 0.6021 | 0.4 |
| 156 | 22.48 | 6.5 | 0.477 | 0.5593 | 0.2 |
| 157 | 22.66 | 6.4 | 0.545 | 0.6357 | 0.2 |
| 158 | 22.97 | 6.2 | 0.621 | 0.5409 | 0.3 |
| 159 | 23.39 | 6.0 | 0.843 | 0.5351 | 0.7 |
| 160 | 23.83 | 5.8 | 0.642 | 0.4350 | 0.4 |
| 161 | 24.11 | 5.7 | 0.497 | 0.4185 | 0.2 |
| 162 | 24.37 | 5.5 | 0.507 | 0.4054 | 0.2 |
| 163 | 24.63 | 5.4 | 0.447 | 0.4023 | 0.2 |
| 164 | 24.90 | 5.3 | 0.313 | 0.3366 | 0.1 |
| 165 | 25.29 | 5.1 | 0.460 | 0.2773 | 0.3 |
| 166 | 25.60 | 5.0 | 0.423 | 0.2945 | 0.2 |
| 167 | 25.81 | 4.9 | 0.323 | 0.4063 | 0.1 |
| 168 | 26.10 | 4.8 | 0.275 | 0.3498 | 0.1 |
| 169 | 26.29 | 4.7 | 0.506 | 0.3031 | 0.3 |
| 170 | 26.64 | 4.6 | 0.427 | 0.2362 | 0.3 |
| 171 | 26.82 | 4.5 | 0.401 | 0.2525 | 0.2 |
| 172 | 26.97 | 4.4 | 0.271 | 0.2377 | 0.1 |
| 173 | 27.05 | 4.4 | 0.319 | 0.2376 | 0.2 |
| 174 | 27.16 | 4.3 | 0.389 | 0.2161 | 0.2 |
| 175 | 27.35 | 4.3 | 0.479 | 0.1910 | 0.4 |
| 176 | 27.53 | 4.2 | 0.354 | 0.2094 | 0.2 |
| 177 | 27.80 | 4.1 | 0.548 | 0.1991 | 0.6 |
| 178 | 28.08 | 4.0 | 0.236 | 0.1954 | 0.1 |
| 179 | 28.25 | 3.9 | 0.249 | 0.2236 | 0.1 |
| 180 | 28.56 | 3.8 | 0.457 | 0.1801 | 0.4 |

The heat capacity comes to 2.38 MJ/(m³ K), and the last column to 0.195 W/(m K). The mean mode moves at 0.41 km/s and has a width of 0.32 THz, against a mean spacing between branches of 28.82/180 = 0.16 THz. Weighted by the particle conductivity, the median speed is 1.49 km/s, the median lifetime 0.46 ps and the median mean free path 1.3 nm.

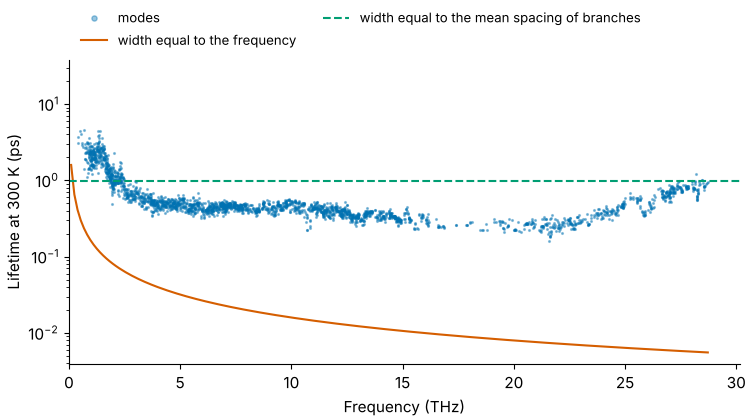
The lifetimes at 300 K of 2,500 modes of S185, picked at random from the mesh's distinct wave vectors. Modes below the dashed line overlap their neighbours, as do some above it where branches crowd. Below the solid line a mode would hardly oscillate, and none of those drawn lies there.

#### The conductivity

Conductivities are in W/(m K). x, y and z are the Cartesian axes in which the conventional cell's unit vectors are a = (1.000, −0.008, −0.010), b = (−0.052, 0.999, 0.000), c = (−0.224, −0.415, 0.882).

| T (K) | xx | yy | zz | yz | xz | xy | Mean as particles | Mean between branches | Mean in total | Width ÷ frequency, capped at 100%, mean by heat capacity |
| --- | --- | --- | --- | --- | --- | --- | --- | --- | --- | --- |
| 50 | 0.623 | 0.507 | 0.687 | −0.005 | 0.033 | 0.146 | 0.529 | 0.077 | 0.606 | 1.0% |
| 100 | 0.438 | 0.458 | 0.735 | −0.080 | −0.014 | 0.148 | 0.299 | 0.244 | 0.544 | 2.1% |
| 150 | 0.437 | 0.519 | 0.933 | −0.157 | −0.054 | 0.178 | 0.245 | 0.385 | 0.630 | 3.0% |
| 200 | 0.464 | 0.584 | 1.099 | −0.212 | −0.082 | 0.203 | 0.224 | 0.491 | 0.716 | 3.8% |
| 300 | 0.521 | 0.685 | 1.277 | −0.255 | −0.106 | 0.230 | 0.195 | 0.633 | 0.828 | 5.4% |
| 400 | 0.564 | 0.747 | 1.337 | −0.255 | −0.107 | 0.238 | 0.168 | 0.714 | 0.882 | 7.0% |
| 500 | 0.594 | 0.786 | 1.347 | −0.240 | −0.102 | 0.236 | 0.145 | 0.764 | 0.909 | 8.5% |
| 600 | 0.616 | 0.812 | 1.338 | −0.222 | −0.095 | 0.231 | 0.127 | 0.795 | 0.922 | 10.1% |
| 750 | 0.641 | 0.837 | 1.311 | −0.196 | −0.084 | 0.221 | 0.105 | 0.825 | 0.930 | 12.5% |
| 900 | 0.660 | 0.854 | 1.282 | −0.172 | −0.075 | 0.210 | 0.090 | 0.842 | 0.932 | 14.8% |

At 300 K the principal values are 0.354, 0.719 and 1.41, and the terms between branches give 76% of the mean. From 300 to 600 K the mean goes as T to the power 0.16, where particles with a classical heat capacity would give −1. The value at 50 K hangs on few modes, and is the least sure.

With the heat capacity C, the mean conductivity gives the diffusivity κ/C, which sets how fast a change of temperature spreads, and the effusivity √(κC), which sets how much heat a surface takes up.

| T (K) | κ (W/(m K)) | C (MJ/(m³ K)) | Diffusivity (mm²/s) | Effusivity (W √s/(m² K)) |
| --- | --- | --- | --- | --- |
| 100 | 0.544 | 1.21 | 0.449 | 810 |
| 300 | 0.828 | 2.38 | 0.348 | 1400 |
| 600 | 0.922 | 2.86 | 0.322 | 1620 |

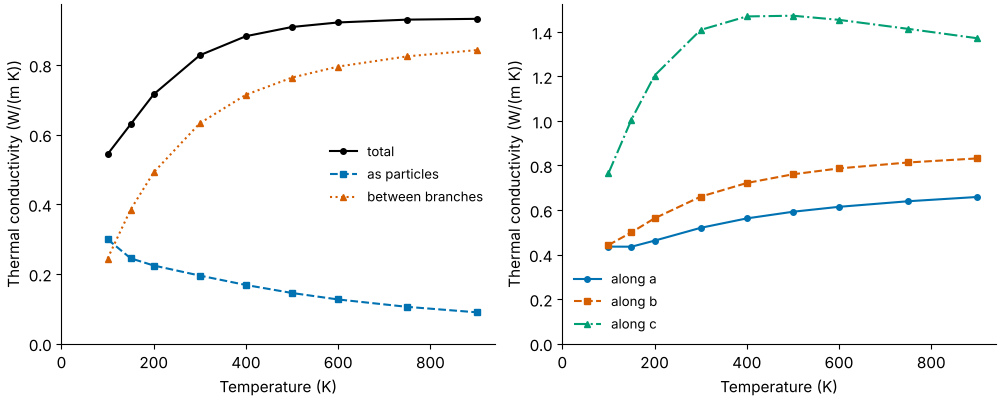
The lattice's thermal conductivity of S185, from the first run (on a mesh, with Lorentzian lines), as the mean over directions with its two parts (left), and in total along the conventional cell's axes (right).

#### Which phonons carry it

| Frequency (THz) | Particle conductivity at 300 K (mW/(m K)) |
| --- | --- |
| 0.00 to 1.44 | 52.7 |
| 1.44 to 2.88 | 13.6 |
| 2.88 to 4.32 | 10.1 |
| 4.32 to 5.76 | 10.7 |
| 5.76 to 7.20 | 4.9 |
| 7.20 to 8.64 | 3.2 |
| 8.64 to 10.08 | 10.4 |
| 10.08 to 11.52 | 12.9 |
| 11.52 to 12.96 | 3.6 |
| 12.96 to 14.40 | 2.4 |
| 14.40 to 15.84 | 3.1 |
| 15.84 to 17.29 | 21.3 |
| 17.29 to 18.73 | 23.9 |
| 18.73 to 20.17 | 12.2 |
| 20.17 to 21.61 | 2.1 |
| 21.61 to 23.05 | 2.0 |
| 23.05 to 24.49 | 1.7 |
| 24.49 to 25.93 | 0.9 |
| 25.93 to 27.37 | 1.7 |
| 27.37 to 28.81 | 1.6 |

| Mean free path up to (nm) | Share of the particle conductivity |
| --- | --- |
| 0.12 | 1.6% |
| 0.24 | 9.1% |
| 0.48 | 29.5% |
| 0.96 | 47.7% |
| 1.9 | 63.8% |
| 3.9 | 82.6% |
| 7.7 | 92.7% |

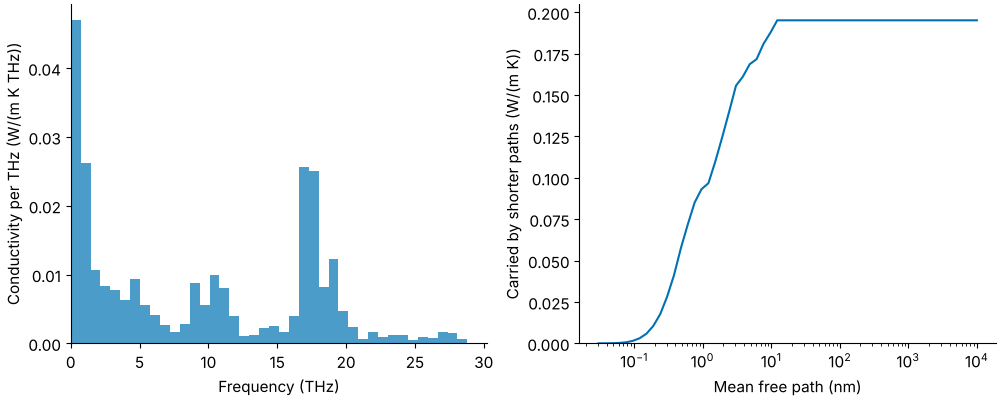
Which phonons of S185 carry the particle part of the conductivity at 300 K, by frequency (left) and accumulated over mean free path (right). Half of it comes from under 8.9 THz, and half from paths shorter than 1.3 nm.

Walls a distance L apart add a rate of about v/L to each mode. This is the mean conductivity with them, taking the terms between branches as unchanged, beside that of an isotopically pure crystal.

| T (K) | Large crystal | L = 10 nm | L = 30 nm | L = 100 nm | L = 1,000 nm | No isotopes |
| --- | --- | --- | --- | --- | --- | --- |
| 100 | 0.544 | 0.430 | 0.480 | 0.517 | 0.540 | 0.544 |
| 300 | 0.828 | 0.798 | 0.815 | 0.823 | 0.827 | 0.828 |
| 600 | 0.922 | 0.911 | 0.918 | 0.921 | 0.922 | 0.922 |

#### Convergence

At 300 K, as means over directions in W/(m K):

| Run | Wave vectors | Range of the constants (Å) | As particles | Between branches | Total |
| --- | --- | --- | --- | --- | --- |
| Main | 64 | 4.99 | 0.195 | 0.633 | 0.828 |
| Coarser mesh | 27 | 4.99 | 0.201 | 0.606 | 0.807 |
| Coarser mesh and shorter range | 27 | 4.09 | 0.194 | 0.609 | 0.803 |

The runs' differences give an error bar on the mean at 300 K. Where the finer mesh gives more, what a mesh misses is taken to go as its spacing.

| Source | Arithmetic | Change (W/(m K)) |
| --- | --- | --- |
| Mesh, carried on to an endless one | (0.828 − 0.807)/(∛(64/27) − 1) | 0.063 |
| Range of the constants | 0.803 − 0.807 | −0.004 |

The root of the sum of their squares is 0.063 W/(m K).

A finite mesh misses the longest sound waves, and relaxation times treat collisions that keep the crystal momentum as if they resisted the flow. Both tend to make the value too low, and leaving out four-phonon scattering and defects makes it too high.

### The polymorph's values

At 300 K the mean is 0.83 ± 0.06 W/(m K). That bar is the mean's alone, and covers the mesh and the range of the third-order constants, but those constants weren't tested against DFT for S185. It doesn't cover the harmonic supercell's size, four-phonon scattering, the shift of frequencies with temperature or defects, which may matter more.

At 300 K S185 conducts 0.520, 0.660 and 1.41 W/(m K) along its conventional axes a, b and c. Half of its particle part comes from mean free paths under 1.3 nm, and grains of 30 nm would bring the mean down to 0.815 W/(m K).

For Ag in S185 57% of the rms force isn't harmonic at 300 K, so that element's motion is rough from there. No separate long-range electric term is added to the phonons, so the splitting of longitudinal from transverse optical modes is missing at Γ and rough near it. The values are for a perfect crystal, and assume that the phase survives at each temperature.

The Lorentzian lines in the terms between branches overstate the pairs of modes far apart in frequency. A rough test that took the modes as damped oscillators puts that at up to 4% of the mean at 300 K. But it grows on heating, so the rise with temperature may be false.

The mesh misses the longest sound waves, which its part of the bar doesn't cover. In other structures that left the conductivity too low as a rule, most of all when cold.

## Inelastic neutron scattering of polymorph S185

The phonons here are calculated in the learned interatomic potential that was used for the structure search.

A neutron that creates a phonon loses that phonon's energy, so the scattering at each momentum transfer Q maps the spectrum. For one mode of angular frequency ω and eigenvector e, the strength is |Σ b·exp(−Q·U·Q/2)·(Q·e)/√m|²·(n + 1)·ħ/(2ω). Σ runs over the primitive cell's N atoms, b is the natural element's coherent scattering length in pymatgen's table, U the atom's mean square displacement, m its mass and n the mode's occupation. The dynamical matrix is taken at Q with the atoms' positions in its phases, so e already holds the phase factor through which the atoms interfere. S(Q, E) is the sum of the strengths in an energy bin, averaged over the directions of Q, and divided by N and by the bin's width. Modes under 0.1 THz are left out.

### Polymorph S185

The phonons are the learned potential's, from a supercell of 3000 atoms. In each of 40 shells of Q, 0.25 1/Å thick, 100 vectors were drawn at random. The table gives S(Q, E) in thousandths of fm² per meV and atom, averaged over ranges of Q in 1/Å. Empty rows are skipped. Below the optical modes the scattering comes from few of the vectors, and is the least sure. Warming fills the low modes, but its thermal factor also weakens every one-phonon line, so the warm spectrum can lie under the cold one at high energies.

| Energy (meV) | 20 K, Q 0 to 2 | 20 K, Q 2 to 4 | 20 K, Q 4 to 6 | 20 K, Q 6 to 8 | 20 K, Q 8 to 10 | 300 K, Q 2 to 10 |
| --- | --- | --- | --- | --- | --- | --- |
| 0.0 to 2.6 | 0.3 | 6.5 | 18.4 | 32.1 | 65.3 | 166.4 |
| 2.6 to 5.2 | 3.5 | 42.3 | 107.5 | 181.4 | 286.0 | 408.0 |
| 5.2 to 7.7 | 2.8 | 33.6 | 86.7 | 150.7 | 221.7 | 260.2 |
| 7.7 to 10.3 | 2.0 | 24.3 | 60.5 | 110.2 | 163.7 | 157.6 |
| 10.3 to 12.9 | 1.0 | 15.6 | 41.2 | 68.2 | 99.4 | 85.9 |
| 12.9 to 15.5 | 0.9 | 15.2 | 41.3 | 71.2 | 99.5 | 76.2 |
| 15.5 to 18.1 | 1.2 | 18.5 | 47.8 | 80.1 | 110.8 | 78.0 |
| 18.1 to 20.7 | 1.2 | 17.9 | 44.5 | 72.8 | 104.5 | 65.5 |
| 20.7 to 23.2 | 1.3 | 15.3 | 39.0 | 66.7 | 94.3 | 54.2 |
| 23.2 to 25.8 | 1.2 | 14.1 | 35.6 | 62.1 | 89.2 | 47.2 |
| 25.8 to 28.4 | 1.4 | 15.2 | 39.6 | 66.9 | 98.0 | 48.7 |
| 28.4 to 31.0 | 1.9 | 18.8 | 44.0 | 79.5 | 111.3 | 54.3 |
| 31.0 to 33.6 | 1.2 | 10.8 | 25.3 | 46.7 | 68.8 | 31.2 |
| 33.6 to 36.2 | 0.8 | 7.2 | 17.1 | 30.1 | 43.6 | 19.8 |
| 36.2 to 38.7 | 0.8 | 6.5 | 15.4 | 26.9 | 41.6 | 17.7 |
| 38.7 to 41.3 | 1.1 | 7.5 | 19.3 | 33.8 | 49.5 | 20.8 |
| 41.3 to 43.9 | 0.9 | 5.7 | 14.0 | 27.0 | 37.2 | 15.9 |
| 43.9 to 46.5 | 1.2 | 7.6 | 19.1 | 34.8 | 48.5 | 20.6 |
| 46.5 to 49.1 | 1.5 | 8.4 | 20.6 | 37.1 | 54.0 | 21.5 |
| 49.1 to 51.6 | 1.6 | 7.1 | 18.0 | 32.6 | 48.8 | 19.0 |
| 51.6 to 54.2 | 1.6 | 6.4 | 16.7 | 29.4 | 43.4 | 16.9 |
| 54.2 to 56.8 | 1.2 | 5.3 | 13.9 | 24.7 | 36.1 | 13.9 |
| 56.8 to 59.4 | 1.0 | 4.1 | 10.8 | 19.5 | 27.7 | 11.4 |
| 59.4 to 62.0 | 1.2 | 5.2 | 12.8 | 23.4 | 33.9 | 13.4 |
| 62.0 to 64.6 | 0.5 | 2.5 | 5.8 | 11.0 | 16.1 | 6.2 |
| 64.6 to 67.1 | 0.4 | 2.2 | 5.7 | 8.8 | 14.9 | 6.0 |
| 67.1 to 69.7 | 0.1 | 0.6 | 1.5 | 2.9 | 4.1 | 1.7 |
| 69.7 to 72.3 | 0.0 | 0.4 | 1.0 | 1.7 | 2.7 | 1.1 |
| 72.3 to 74.9 | 0.0 | 0.4 | 0.8 | 1.4 | 2.9 | 1.0 |
| 74.9 to 77.5 | 0.0 | 0.3 | 0.6 | 1.5 | 2.3 | 0.9 |
| 77.5 to 80.1 | 0.0 | 0.4 | 1.0 | 1.7 | 2.9 | 1.1 |
| 80.1 to 82.6 | 0.1 | 1.0 | 2.7 | 4.9 | 7.5 | 3.0 |
| 82.6 to 85.2 | 0.1 | 0.9 | 2.3 | 4.4 | 6.1 | 2.4 |
| 85.2 to 87.8 | 0.2 | 1.5 | 4.1 | 7.7 | 10.9 | 4.4 |
| 87.8 to 90.4 | 0.4 | 2.2 | 6.1 | 11.3 | 16.9 | 6.6 |
| 90.4 to 93.0 | 0.3 | 1.5 | 4.6 | 8.1 | 12.7 | 4.8 |
| 93.0 to 95.6 | 0.2 | 1.7 | 4.7 | 8.5 | 12.8 | 4.8 |
| 95.6 to 98.1 | 0.2 | 0.8 | 2.4 | 4.5 | 6.4 | 2.4 |
| 98.1 to 100.7 | 0.3 | 1.6 | 4.2 | 8.1 | 11.5 | 4.4 |
| 100.7 to 103.3 | 0.3 | 1.6 | 4.5 | 7.7 | 11.2 | 4.1 |
| 103.3 to 105.9 | 0.2 | 1.0 | 2.6 | 4.7 | 7.2 | 2.5 |
| 105.9 to 108.5 | 0.3 | 1.6 | 4.0 | 7.7 | 10.4 | 3.8 |
| 108.5 to 111.0 | 0.3 | 1.5 | 3.9 | 6.9 | 10.1 | 3.5 |
| 111.0 to 113.6 | 0.6 | 2.6 | 6.9 | 12.3 | 17.7 | 6.2 |
| 113.6 to 116.2 | 0.3 | 1.4 | 3.8 | 6.6 | 9.2 | 3.3 |
| 116.2 to 118.8 | 0.3 | 1.2 | 3.2 | 5.6 | 8.8 | 2.9 |
| 118.8 to 121.4 | 0.0 | 0.0 | 0.1 | 0.1 | 0.2 | 0.1 |

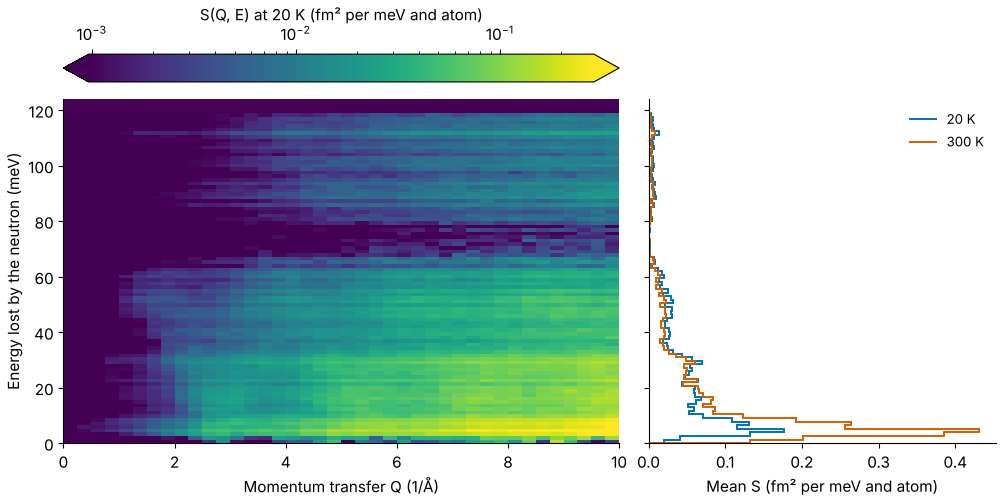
The coherent one-phonon scattering by a powder of S185 at 20 K (left, on a logarithmic scale), and its mean over Q from 2 to 10 1/Å at two temperatures (right). The speckle comes from sampling 100 vectors in each shell of Q.

These are the peaks of the mean spectrum at 20 K. A peak is a bin, 1.29 meV wide, that stands over three combined standard errors above the dip between it and any higher one. The search starts after the first bin that lies wholly above 0.1 THz, and at most the ten highest are listed.

| Energy (meV) | THz | S (fm² per meV and atom) | Standard error of S over ten batches of directions |
| --- | --- | --- | --- |
| 4.5 | 1.09 | 0.1760 | ±0.0025 |
| 7.1 | 1.72 | 0.1314 | ±0.0018 |
| 12.3 | 2.97 | 0.0594 | ±0.0009 |
| 16.1 | 3.90 | 0.0679 | ±0.0007 |
| 22.6 | 5.46 | 0.0642 | ±0.0007 |
| 29.1 | 7.02 | 0.0698 | ±0.0010 |
| 39.4 | 9.52 | 0.0280 | ±0.0003 |
| 48.4 | 11.71 | 0.0308 | ±0.0005 |
| 51.0 | 12.33 | 0.0315 | ±0.0005 |
| 54.9 | 13.27 | 0.0252 | ±0.0006 |

### Limits

As a test, six supercells were drawn from the harmonic phonons' own distribution of displacements, with zero-point motion. This is the rms force that the harmonic constants miss in them, as a share of the whole, at the first of 100, 300 and 600 K where it passes 40%. The test's supercell is smaller than the phonons', and has harmonic constants of its own. A large share need not shift an element's mean frequency much.

| T (K) | All atoms of S185 | O | K | V | Ag | Au | Tl |
| --- | --- | --- | --- | --- | --- | --- | --- |
| 300 | 26% | 25% | 31% | 25% | 57% | 30% | 33% |

The bars cover the sampling alone. Incoherent scattering, absorption, scattering by several phonons and the modes' widths are left out, as is which Q and E an instrument can reach. For Ag in S185 57% of the rms force isn't harmonic at 300 K, so that element's motion is rough from there. No separate long-range electric term is added to the phonons, so the splitting of longitudinal from transverse optical modes is missing at Γ and rough near it.

## Powder patterns and thermal motion of polymorph S185

DFT here is VASP in r²SCAN+rVV10.

The phonons here are calculated in the learned interatomic potential that was used for the structure search.

A powder pattern is how a laboratory would recognise the phase. The lines' places follow from the cell by Bragg's law, λ = 2d sin θ, and their strengths from the structure factor F = Σ f·exp(−2π² g·U·g)·exp(2πi g·r), summed over the atoms. Here g is the reciprocal vector of length 1/d, r an atom's place, U its tensor of mean square displacements, and f its scattering strength. For X-rays f starts at the atomic number and falls with sin θ/λ, and for neutrons it's a fixed length, which doesn't grow with the atomic number. Both come from standard tables for neutral, natural atoms. The wavelength is set to λ = 1.5406 Å (copper Kα₁) throughout.

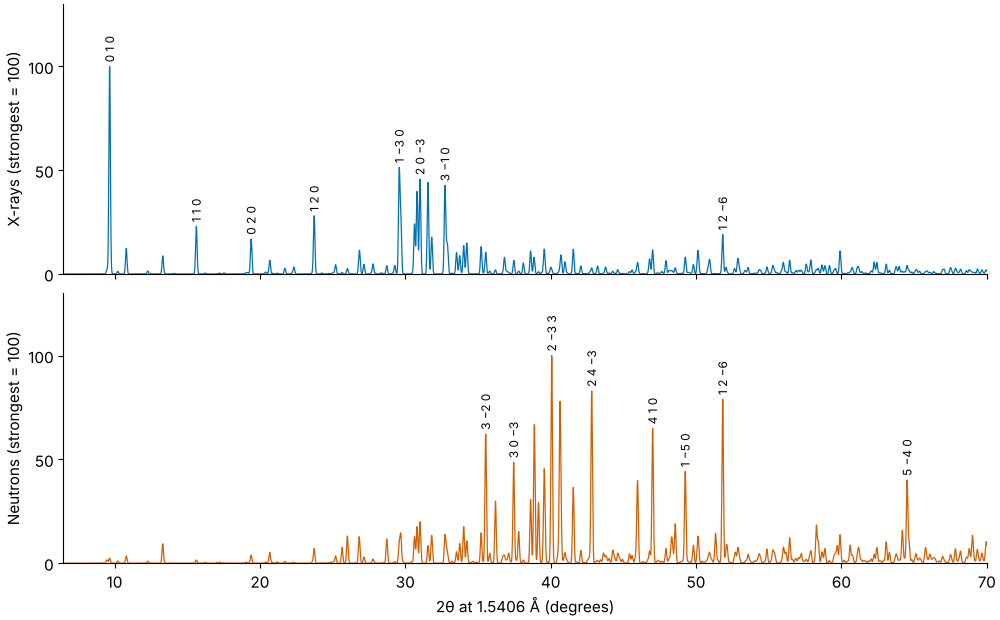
The calculated powder pattern of S185, for X-rays (top) and neutrons (bottom). Lines are given a full width of 0.12°, and some strong peaks are labelled, in the conventional cell of S185, by the reflection that adds the most at their top.

### Polymorph S185

DFT's static cell, in P1, has a = 8.449, b = 10.068 and c = 10.573 Å, with α = 114.0°, β = 103.2° and γ = 92.8°. The thermal strain comes from the learned potential's phonons in twelve strained cells. To first order it is the elastic compliance times Σ E·γ/V, where E is a mode's energy with its zero-point part, γ its Grüneisen tensor and V the volume. At 300 K that gives 0.74%, 0.72% and 0.28% along a, b and c. The cell then has a = 8.512, b = 10.141 and c = 10.602 Å, with α = 114.0°, β = 103.3° and γ = 92.7°, which is 1.7% larger in volume. The fractional coordinates are left as DFT's.

#### Thermal motion

An atom of mass m has U = Σ E·e·e*/(m·ω²), averaged over the mesh's wave vectors and summed over the branches, where E is a mode's energy with its zero-point part and e the atom's part of its eigenvector. These come from the learned potential's harmonic phonons, on a mesh of 8×6×6. A finite mesh misses a little of the longest waves' motion. At 300 K the distinct sites have the following, in Å², with B = 8π²U for the mean.

| Element and Wyckoff letter | x | y | z | Least U | Middle | Greatest | Mean U | B |
| --- | --- | --- | --- | --- | --- | --- | --- | --- |
| O a | 0.7016 | 0.6738 | 0.8465 | 0.0057 | 0.0091 | 0.0133 | 0.0094 | 0.74 |
| O a | 0.2538 | 0.5295 | 0.7239 | 0.0075 | 0.0124 | 0.0145 | 0.0115 | 0.91 |
| O a | 0.6420 | 0.1942 | 0.4912 | 0.0142 | 0.0186 | 0.0258 | 0.0195 | 1.54 |
| O a | 0.9662 | 0.7403 | 0.7637 | 0.0080 | 0.0156 | 0.0226 | 0.0154 | 1.21 |
| O a | 0.2355 | 0.3180 | 0.4596 | 0.0060 | 0.0149 | 0.0234 | 0.0148 | 1.17 |
| O a | 0.0479 | 0.2855 | 0.6230 | 0.0085 | 0.0164 | 0.0188 | 0.0146 | 1.15 |
| O a | 0.5066 | 0.3848 | 0.6904 | 0.0068 | 0.0084 | 0.0129 | 0.0094 | 0.74 |
| O a | 0.7873 | 0.4722 | 0.6250 | 0.0087 | 0.0151 | 0.0216 | 0.0151 | 1.19 |
| O a | 0.5053 | 0.6116 | 0.6221 | 0.0054 | 0.0118 | 0.0215 | 0.0129 | 1.02 |
| O a | 0.2748 | 0.1093 | 0.5508 | 0.0081 | 0.0154 | 0.0212 | 0.0149 | 1.18 |
| O a | 0.7406 | 0.9150 | 0.8059 | 0.0095 | 0.0144 | 0.0181 | 0.0140 | 1.10 |
| O a | 0.4139 | 0.8027 | 0.8449 | 0.0102 | 0.0160 | 0.0196 | 0.0153 | 1.21 |
| O a | 0.7129 | 0.6612 | 0.1790 | 0.0056 | 0.0101 | 0.0137 | 0.0098 | 0.77 |
| O a | 0.2609 | 0.5286 | 0.0444 | 0.0082 | 0.0132 | 0.0161 | 0.0125 | 0.99 |
| O a | 0.6169 | 0.1863 | 0.7990 | 0.0101 | 0.0186 | 0.0220 | 0.0169 | 1.33 |
| O a | 0.9668 | 0.7316 | 0.0776 | 0.0071 | 0.0144 | 0.0232 | 0.0149 | 1.18 |
| O a | 0.3301 | 0.3203 | 0.8141 | 0.0057 | 0.0087 | 0.0143 | 0.0096 | 0.76 |
| O a | 0.0693 | 0.2853 | 0.9170 | 0.0080 | 0.0141 | 0.0196 | 0.0139 | 1.10 |
| O a | 0.5302 | 0.3812 | 0.0397 | 0.0057 | 0.0083 | 0.0163 | 0.0101 | 0.80 |
| O a | 0.7680 | 0.4605 | 0.9272 | 0.0077 | 0.0119 | 0.0184 | 0.0127 | 1.00 |
| O a | 0.5127 | 0.6035 | 0.9535 | 0.0052 | 0.0076 | 0.0127 | 0.0085 | 0.67 |
| O a | 0.2919 | 0.1016 | 0.8913 | 0.0082 | 0.0148 | 0.0216 | 0.0149 | 1.17 |
| O a | 0.7105 | 0.8814 | 0.1014 | 0.0095 | 0.0147 | 0.0179 | 0.0140 | 1.11 |
| O a | 0.4187 | 0.8010 | 0.1770 | 0.0105 | 0.0150 | 0.0169 | 0.0141 | 1.11 |
| O a | 0.7071 | 0.6961 | 0.5315 | 0.0057 | 0.0165 | 0.0190 | 0.0137 | 1.08 |
| O a | 0.2526 | 0.5219 | 0.3714 | 0.0089 | 0.0105 | 0.0203 | 0.0132 | 1.04 |
| O a | 0.6238 | 0.1886 | 0.1622 | 0.0114 | 0.0187 | 0.0203 | 0.0168 | 1.32 |
| O a | 0.9625 | 0.7418 | 0.4229 | 0.0074 | 0.0145 | 0.0233 | 0.0151 | 1.19 |
| O a | 0.3281 | 0.3202 | 0.1484 | 0.0059 | 0.0084 | 0.0148 | 0.0097 | 0.77 |
| O a | 0.0404 | 0.2413 | 0.1853 | 0.0083 | 0.0135 | 0.0167 | 0.0128 | 1.01 |
| O a | 0.5114 | 0.3828 | 0.3831 | 0.0070 | 0.0104 | 0.0160 | 0.0112 | 0.88 |
| O a | 0.7662 | 0.4654 | 0.2957 | 0.0076 | 0.0129 | 0.0202 | 0.0136 | 1.07 |
| O a | 0.5115 | 0.6059 | 0.2908 | 0.0054 | 0.0085 | 0.0136 | 0.0092 | 0.72 |
| O a | 0.2893 | 0.1041 | 0.2334 | 0.0087 | 0.0156 | 0.0191 | 0.0145 | 1.14 |
| O a | 0.7060 | 0.8880 | 0.4169 | 0.0102 | 0.0141 | 0.0208 | 0.0150 | 1.19 |
| O a | 0.4027 | 0.7999 | 0.5064 | 0.0121 | 0.0185 | 0.0235 | 0.0180 | 1.42 |
| K a | 0.0233 | 0.5322 | 0.5172 | 0.0098 | 0.0128 | 0.0256 | 0.0161 | 1.27 |
| K a | 0.0010 | 0.5061 | 0.1619 | 0.0101 | 0.0159 | 0.0230 | 0.0163 | 1.29 |
| V a | 0.6057 | 0.3660 | 0.5484 | 0.0051 | 0.0079 | 0.0136 | 0.0089 | 0.70 |
| V a | 0.2416 | 0.2915 | 0.6227 | 0.0058 | 0.0066 | 0.0108 | 0.0077 | 0.61 |
| V a | 0.4423 | 0.6299 | 0.7853 | 0.0051 | 0.0074 | 0.0092 | 0.0072 | 0.57 |
| V a | 0.7586 | 0.7341 | 0.7213 | 0.0051 | 0.0062 | 0.0132 | 0.0082 | 0.64 |
| V a | 0.5823 | 0.3567 | 0.8669 | 0.0062 | 0.0068 | 0.0091 | 0.0074 | 0.58 |
| V a | 0.2680 | 0.2866 | 0.9561 | 0.0052 | 0.0060 | 0.0112 | 0.0075 | 0.59 |
| V a | 0.4482 | 0.6289 | 0.1185 | 0.0052 | 0.0072 | 0.0095 | 0.0073 | 0.58 |
| V a | 0.7548 | 0.7150 | 0.0408 | 0.0055 | 0.0059 | 0.0107 | 0.0073 | 0.58 |
| V a | 0.5842 | 0.3576 | 0.2125 | 0.0061 | 0.0070 | 0.0102 | 0.0078 | 0.61 |
| V a | 0.2417 | 0.2797 | 0.2799 | 0.0057 | 0.0065 | 0.0116 | 0.0079 | 0.62 |
| V a | 0.4376 | 0.6287 | 0.4507 | 0.0048 | 0.0076 | 0.0130 | 0.0085 | 0.67 |
| V a | 0.7511 | 0.7225 | 0.3755 | 0.0055 | 0.0066 | 0.0111 | 0.0077 | 0.61 |
| Ag a | 0.4435 | 0.9739 | 0.7343 | 0.0118 | 0.0199 | 0.0533 | 0.0283 | 2.24 |
| Ag a | 0.0120 | 0.5048 | 0.8401 | 0.0165 | 0.0205 | 0.0604 | 0.0325 | 2.56 |
| Ag a | 0.4409 | 0.9747 | 0.0717 | 0.0125 | 0.0198 | 0.0279 | 0.0201 | 1.58 |
| Ag a | 0.4442 | 0.9829 | 0.4079 | 0.0139 | 0.0202 | 0.0249 | 0.0197 | 1.55 |
| Au a | 0.1264 | 0.9239 | 0.8295 | 0.0080 | 0.0126 | 0.0211 | 0.0139 | 1.10 |
| Au a | 0.8883 | 0.0770 | 0.9994 | 0.0088 | 0.0126 | 0.0171 | 0.0128 | 1.01 |
| Au a | 0.1250 | 0.9179 | 0.1593 | 0.0077 | 0.0127 | 0.0221 | 0.0141 | 1.12 |
| Au a | 0.1151 | 0.9274 | 0.4877 | 0.0077 | 0.0129 | 0.0225 | 0.0144 | 1.13 |
| Tl a | 0.8656 | 0.0945 | 0.6826 | 0.0147 | 0.0209 | 0.0336 | 0.0231 | 1.82 |
| Tl a | 0.8622 | 0.1038 | 0.3318 | 0.0149 | 0.0263 | 0.0384 | 0.0265 | 2.10 |

| T (K) | Mean U of O | Mean U of K | Mean U of V | Mean U of Ag | Mean U of Au | Mean U of Tl |
| --- | --- | --- | --- | --- | --- | --- |
| 0 | 0.0038 | 0.0035 | 0.0016 | 0.0027 | 0.0015 | 0.0021 |
| 100 | 0.0059 | 0.0062 | 0.0031 | 0.0087 | 0.0048 | 0.0084 |
| 200 | 0.0095 | 0.0111 | 0.0054 | 0.0169 | 0.0093 | 0.0166 |
| 300 | 0.0134 | 0.0162 | 0.0078 | 0.0251 | 0.0138 | 0.0248 |
| 400 | 0.0174 | 0.0214 | 0.0102 | 0.0334 | 0.0184 | 0.0330 |
| 600 | 0.0256 | 0.0319 | 0.0152 | 0.0501 | 0.0275 | 0.0495 |
| 900 | 0.0381 | 0.0476 | 0.0227 | 0.0751 | 0.0412 | 0.0743 |

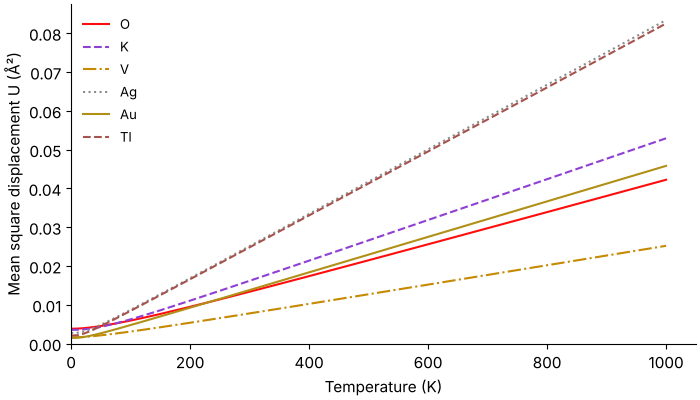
The harmonic mean square displacement along one direction in S185, averaged over directions and over each element's atoms. What remains at 0 K is zero-point motion.

#### The strongest X-ray line, worked through

For 0 1 0, d = 9.1446 Å, so 2θ = 9.66° and sin θ/λ = 0.0547 per Å. Each element's sum is over its atoms in the calculated cell of 60, and holds their phases and thermal factors.

| Element | f (electrons) | Sum, real part | Imaginary part |
| --- | --- | --- | --- |
| O | 7.76 | −6.847 | 0.220 |
| K | 18.08 | −1.968 | −0.237 |
| V | 22.07 | −5.128 | 0.100 |
| Ag | 45.98 | 1.969 | −0.457 |
| Au | 77.74 | 3.532 | −0.927 |
| Tl | 79.60 | 1.614 | 1.160 |

Adding f times each sum gives |F| = 291.7 electrons. The line's strength is |F|² times the number of equivalent reflections, 2, times the Lorentz and polarisation factor (1 + cos²2θ)/(sin²θ·cos θ) = 278.9. Neutrons have the same form without the factor 1 + cos²2θ.

#### Lines

From 2θ = 3.1° to 70°, 229 distinct reflections reach 1% of the strongest for X-rays or for neutrons. These are the 150 strongest. Reflections that overlap are listed apart.

| h k l | d (Å) | 2θ (°) | Equivalents | X-ray F (electrons) | X-ray strength (strongest = 100) | Neutron F (fm) | Neutron strength (strongest = 100) |
| --- | --- | --- | --- | --- | --- | --- | --- |
| 0 1 0 | 9.1446 | 9.66 | 2 | 291.7 | 100.0 | 7.8 | 2.5 |
| 1 0 0 | 8.1786 | 10.81 | 2 | 114.3 | 12.2 | 10.4 | 3.5 |
| 1 −1 0 | 6.6426 | 13.32 | 2 | 119.1 | 8.7 | 20.9 | 9.4 |
| 1 1 0 | 5.6657 | 15.63 | 2 | 226.2 | 22.7 | 9.2 | 1.3 |
| 0 2 0 | 4.5723 | 19.40 | 2 | 243.7 | 16.9 | 19.5 | 3.9 |
| 1 −2 0 | 4.2917 | 20.68 | 2 | 163.4 | 6.7 | 24.1 | 5.3 |
| 2 0 0 | 4.0893 | 21.72 | 2 | 106.2 | 2.5 | 9.5 | 0.7 |
| 2 −1 0 | 3.9756 | 22.34 | 2 | 121.1 | 3.1 | 5.9 | 0.3 |
| 1 2 0 | 3.7458 | 23.73 | 2 | 386.7 | 28.0 | 32.0 | 7.1 |
| 2 1 0 | 3.5301 | 25.21 | 2 | 163.9 | 4.4 | 23.8 | 3.5 |
| 1 1 −3 | 3.4697 | 25.65 | 2 | 65.6 | 0.7 | 35.8 | 7.6 |
| 0 1 −3 | 3.4223 | 26.02 | 2 | 123.0 | 2.3 | 47.2 | 12.9 |
| 2 −2 0 | 3.3213 | 26.82 | 2 | 205.4 | 6.1 | 44.1 | 10.6 |
| 0 2 −3 | 3.3156 | 26.87 | 2 | 212.8 | 6.5 | 23.8 | 3.1 |
| 1 2 −3 | 3.2811 | 27.16 | 2 | 173.9 | 4.3 | 23.3 | 2.9 |
| 1 0 −3 | 3.2083 | 27.78 | 2 | 188.6 | 4.8 | 19.6 | 2.0 |
| 0 0 3 | 3.1051 | 28.73 | 2 | 178.9 | 4.0 | 49.4 | 11.7 |
| 0 3 0 | 3.0482 | 29.28 | 2 | 183.7 | 4.1 | 12.6 | 0.7 |
| 1 −3 0 | 3.0173 | 29.58 | 2 | 638.1 | 47.8 | 44.0 | 8.8 |
| 2 1 −3 | 3.0064 | 29.69 | 2 | 468.8 | 25.6 | 54.5 | 13.4 |
| 1 −1 3 | 2.9160 | 30.63 | 2 | 465.8 | 23.6 | 54.0 | 12.4 |
| 1 −2 3 | 2.8996 | 30.81 | 2 | 607.9 | 39.8 | 64.9 | 17.7 |
| 0 3 −3 | 2.8812 | 31.01 | 2 | 296.2 | 9.3 | 29.4 | 3.6 |
| 2 0 −3 | 2.8809 | 31.02 | 2 | 585.6 | 36.4 | 63.0 | 16.5 |
| 2 2 0 | 2.8328 | 31.56 | 2 | 575.7 | 33.9 | 26.2 | 2.8 |
| 2 2 −3 | 2.8317 | 31.57 | 2 | 315.7 | 10.2 | 37.2 | 5.6 |
| 1 3 −3 | 2.8101 | 31.82 | 2 | 418.9 | 17.6 | 57.5 | 13.1 |
| 3 −1 0 | 2.7341 | 32.73 | 2 | 655.4 | 40.6 | 56.6 | 12.0 |
| 3 0 0 | 2.7262 | 32.83 | 2 | 281.9 | 7.5 | 25.8 | 2.5 |
| −1 1 3 | 2.7201 | 32.90 | 2 | 296.6 | 8.2 | 26.1 | 2.5 |
| 1 3 0 | 2.7186 | 32.92 | 2 | 207.2 | 4.0 | 18.9 | 1.3 |
| 1 0 3 | 2.6709 | 33.53 | 2 | 338.2 | 10.3 | 39.1 | 5.5 |
| 2 −3 0 | 2.6541 | 33.74 | 2 | 310.3 | 8.5 | 48.2 | 8.2 |
| 1 −3 3 | 2.6334 | 34.02 | 2 | 391.4 | 13.3 | 70.7 | 17.5 |
| 0 1 3 | 2.6174 | 34.23 | 2 | 414.8 | 14.7 | 52.8 | 9.7 |
| −2 1 3 | 2.5462 | 35.22 | 2 | 404.1 | 13.1 | 66.9 | 14.7 |
| 3 −2 0 | 2.5245 | 35.53 | 2 | 352.4 | 9.8 | 138.0 | 61.5 |
| 3 1 0 | 2.5060 | 35.80 | 2 | 133.8 | 1.4 | 38.3 | 4.7 |
| 2 3 −3 | 2.4792 | 36.20 | 2 | 154.5 | 1.8 | 97.8 | 29.9 |
| 3 1 −3 | 2.4389 | 36.82 | 2 | 325.1 | 7.7 | 31.3 | 3.0 |
| 3 0 −3 | 2.3992 | 37.45 | 2 | 179.5 | 2.3 | 123.3 | 44.6 |
| 0 4 −3 | 2.3982 | 37.47 | 2 | 248.4 | 4.3 | 39.0 | 4.5 |
| 2 −2 3 | 2.3781 | 37.80 | 2 | 143.8 | 1.4 | 72.8 | 15.3 |
| 2 −1 3 | 2.3588 | 38.12 | 2 | 279.6 | 5.3 | 23.1 | 1.5 |
| 1 4 −3 | 2.3294 | 38.62 | 2 | 410.0 | 11.1 | 103.7 | 29.8 |
| 3 2 −3 | 2.3160 | 38.85 | 2 | 330.2 | 7.1 | 46.1 | 5.8 |
| 1 −2 4 | 2.3150 | 38.87 | 2 | 10.1 | 0.0 | 29.2 | 2.3 |
| 1 1 3 | 2.3145 | 38.88 | 2 | 124.9 | 1.0 | 147.3 | 59.4 |
| 1 −4 0 | 2.2984 | 39.16 | 2 | 130.6 | 1.1 | 104.4 | 29.5 |
| 2 3 0 | 2.2769 | 39.55 | 2 | 397.0 | 9.8 | 116.5 | 36.1 |
| 1 −4 3 | 2.2741 | 39.60 | 2 | 229.2 | 3.3 | 73.5 | 14.3 |
| −1 2 3 | 2.2526 | 39.99 | 2 | 212.1 | 2.7 | 31.0 | 2.5 |
| 2 −3 3 | 2.2483 | 40.07 | 2 | 154.2 | 1.4 | 196.3 | 100.0 |
| 1 −3 4 | 2.2264 | 40.48 | 2 | 75.6 | 0.3 | 32.5 | 2.7 |
| −3 1 3 | 2.2182 | 40.64 | 2 | 176.8 | 1.8 | 169.6 | 72.8 |
| 3 −3 0 | 2.2142 | 40.72 | 2 | 381.9 | 8.5 | 74.1 | 13.9 |
| 2 0 3 | 2.2003 | 40.98 | 2 | 314.2 | 5.7 | 43.7 | 4.8 |
| −2 2 3 | 2.1722 | 41.54 | 2 | 225.3 | 2.8 | 62.5 | 9.5 |
| 0 2 3 | 2.1712 | 41.56 | 2 | 405.6 | 9.2 | 106.9 | 27.8 |
| 2 −4 0 | 2.1458 | 42.07 | 2 | 263.0 | 3.8 | 48.5 | 5.6 |
| 2 4 −3 | 2.1100 | 42.82 | 2 | 224.3 | 2.6 | 190.3 | 83.6 |
| 3 3 −3 | 2.0912 | 43.23 | 2 | 273.0 | 3.8 | 23.5 | 1.3 |
| 3 0 −4 | 2.0722 | 43.64 | 2 | 81.1 | 0.3 | 36.8 | 3.0 |
| 4 −1 0 | 2.0665 | 43.77 | 2 | 252.2 | 3.2 | 23.6 | 1.2 |
| 0 2 −5 | 2.0630 | 43.85 | 2 | 84.4 | 0.4 | 31.7 | 2.2 |
| 4 0 0 | 2.0447 | 44.26 | 2 | 162.7 | 1.3 | 47.4 | 4.9 |
| 2 −4 3 | 2.0296 | 44.61 | 2 | 200.2 | 1.9 | 38.5 | 3.2 |
| 0 5 −3 | 1.9952 | 45.42 | 2 | 155.4 | 1.1 | 45.4 | 4.3 |
| 4 −2 0 | 1.9878 | 45.60 | 2 | 207.4 | 1.9 | 42.8 | 3.8 |
| −3 2 3 | 1.9738 | 45.94 | 2 | 191.1 | 1.6 | 50.9 | 5.3 |
| 1 2 3 | 1.9722 | 45.98 | 2 | 174.3 | 1.4 | 125.7 | 32.2 |
| 2 1 3 | 1.9715 | 46.00 | 2 | 243.6 | 2.6 | 26.6 | 1.4 |
| 1 5 −3 | 1.9394 | 46.80 | 2 | 403.1 | 6.9 | 52.4 | 5.4 |
| 4 1 0 | 1.9312 | 47.02 | 2 | 520.1 | 11.4 | 181.6 | 64.7 |
| 4 2 −3 | 1.8964 | 47.93 | 2 | 396.1 | 6.4 | 61.1 | 7.1 |
| −4 1 3 | 1.8827 | 48.30 | 2 | 128.8 | 0.7 | 61.7 | 7.1 |
| −1 3 3 | 1.8800 | 48.38 | 2 | 135.2 | 0.7 | 57.1 | 6.1 |
| 2 4 0 | 1.8729 | 48.57 | 2 | 269.5 | 2.9 | 97.4 | 17.6 |
| 1 −5 0 | 1.8484 | 49.26 | 2 | 459.3 | 8.0 | 156.2 | 44.3 |
| 0 5 0 | 1.8289 | 49.82 | 2 | 346.6 | 4.5 | 68.3 | 8.3 |
| 0 3 3 | 1.8190 | 50.11 | 2 | 414.0 | 6.3 | 58.7 | 6.1 |
| 3 0 3 | 1.8172 | 50.16 | 2 | 426.8 | 6.7 | 69.9 | 8.6 |
| 2 5 −3 | 1.7948 | 50.83 | 2 | 267.1 | 2.5 | 36.5 | 2.3 |
| 2 −5 3 | 1.7914 | 50.93 | 2 | 435.3 | 6.7 | 50.9 | 4.4 |
| 2 −5 0 | 1.7780 | 51.35 | 2 | 18.8 | 0.0 | 91.3 | 14.1 |
| 1 2 −6 | 1.7624 | 51.83 | 2 | 709.2 | 17.0 | 213.0 | 75.6 |
| 3 −4 3 | 1.7622 | 51.84 | 2 | 233.9 | 1.9 | 47.8 | 3.8 |
| 4 3 −3 | 1.7554 | 52.06 | 2 | 299.6 | 3.0 | 53.3 | 4.7 |
| 1 3 −6 | 1.7531 | 52.13 | 2 | 96.0 | 0.3 | 61.8 | 6.3 |
| −4 2 3 | 1.7373 | 52.64 | 2 | 265.1 | 2.3 | 36.8 | 2.2 |
| 2 2 −6 | 1.7349 | 52.72 | 2 | 58.1 | 0.1 | 48.9 | 3.9 |
| −3 3 3 | 1.7303 | 52.87 | 2 | 461.7 | 6.9 | 65.7 | 7.0 |
| 1 5 0 | 1.7274 | 52.97 | 2 | 289.0 | 2.7 | 42.2 | 2.9 |
| 1 1 −6 | 1.7089 | 53.58 | 2 | 303.8 | 2.9 | 48.9 | 3.8 |
| 1 3 3 | 1.6869 | 54.34 | 2 | 241.6 | 1.8 | 42.1 | 2.7 |
| 3 1 3 | 1.6718 | 54.87 | 2 | 318.1 | 3.0 | 66.0 | 6.6 |
| 4 −4 0 | 1.6606 | 55.27 | 2 | 342.3 | 3.4 | 52.6 | 4.2 |
| 1 6 −3 | 1.6410 | 55.99 | 2 | 297.6 | 2.5 | 41.6 | 2.5 |
| 2 4 −6 | 1.6405 | 56.01 | 2 | 324.5 | 3.0 | 55.2 | 4.5 |
| 5 0 0 | 1.6357 | 56.19 | 2 | 183.1 | 0.9 | 57.1 | 4.8 |
| 3 4 0 | 1.6291 | 56.44 | 2 | 486.1 | 6.6 | 91.9 | 12.3 |
| 1 0 −6 | 1.6079 | 57.25 | 2 | 181.3 | 0.9 | 44.4 | 2.8 |
| −5 1 3 | 1.5994 | 57.58 | 2 | 404.1 | 4.4 | 30.1 | 1.3 |
| 4 −3 3 | 1.5915 | 57.89 | 2 | 422.0 | 4.7 | 41.8 | 2.4 |
| 4 4 −3 | 1.5913 | 57.90 | 2 | 271.1 | 1.9 | 47.2 | 3.1 |
| 5 2 −3 | 1.5820 | 58.28 | 2 | 258.9 | 1.7 | 113.8 | 17.9 |
| 2 5 0 | 1.5788 | 58.41 | 2 | 317.3 | 2.6 | 84.8 | 9.9 |
| 2 −6 3 | 1.5726 | 58.66 | 2 | 318.9 | 2.6 | 51.0 | 3.6 |
| 5 1 0 | 1.5676 | 58.86 | 2 | 390.7 | 3.9 | 68.8 | 6.4 |
| 0 5 −6 | 1.5600 | 59.18 | 2 | 400.8 | 4.0 | 26.4 | 0.9 |
| 0 0 6 | 1.5525 | 59.49 | 2 | 240.1 | 1.4 | 46.1 | 2.8 |
| 0 4 3 | 1.5500 | 59.60 | 2 | 312.6 | 2.4 | 53.5 | 3.8 |
| 5 −3 0 | 1.5473 | 59.72 | 2 | 40.4 | 0.0 | 78.4 | 8.2 |
| 1 −6 0 | 1.5431 | 59.89 | 2 | 377.7 | 3.5 | 75.8 | 7.6 |
| 2 6 −3 | 1.5427 | 59.91 | 2 | 337.7 | 2.8 | 42.0 | 2.3 |
| 3 4 −6 | 1.5426 | 59.92 | 2 | 415.9 | 4.2 | 33.5 | 1.5 |
| 4 0 3 | 1.5268 | 60.60 | 2 | 192.0 | 0.9 | 81.1 | 8.6 |
| 4 −4 3 | 1.5228 | 60.77 | 2 | 234.5 | 1.3 | 45.4 | 2.7 |
| −3 4 3 | 1.5157 | 61.09 | 2 | 308.4 | 2.2 | 40.0 | 2.1 |
| −5 2 3 | 1.5147 | 61.13 | 2 | 229.8 | 1.2 | 45.5 | 2.7 |
| 3 2 3 | 1.5132 | 61.20 | 2 | 296.8 | 2.1 | 66.0 | 5.6 |
| 4 1 −6 | 1.4902 | 62.25 | 2 | 434.8 | 4.2 | 30.6 | 1.2 |
| 5 3 −3 | 1.4902 | 62.25 | 2 | 252.3 | 1.4 | 50.8 | 3.2 |
| −2 1 6 | 1.4863 | 62.43 | 2 | 467.0 | 4.9 | 72.4 | 6.5 |
| 2 −3 6 | 1.4726 | 63.08 | 2 | 462.9 | 4.7 | 89.8 | 9.9 |
| 5 2 0 | 1.4680 | 63.30 | 2 | 283.7 | 1.7 | 64.8 | 5.1 |
| 1 4 3 | 1.4592 | 63.73 | 2 | 302.2 | 1.9 | 44.1 | 2.4 |
| 1 0 6 | 1.4542 | 63.97 | 2 | 402.8 | 3.4 | 27.0 | 0.9 |
| 2 −4 6 | 1.4498 | 64.19 | 2 | 205.6 | 0.9 | 113.2 | 15.3 |
| 3 5 −6 | 1.4433 | 64.51 | 2 | 225.4 | 1.1 | 114.4 | 15.5 |
| 5 −4 0 | 1.4431 | 64.52 | 2 | 313.1 | 2.0 | 136.2 | 22.1 |
| 0 6 −6 | 1.4406 | 64.65 | 2 | 92.7 | 0.2 | 48.0 | 2.7 |
| 4 0 −6 | 1.4405 | 64.66 | 2 | 249.0 | 1.3 | 78.2 | 7.2 |
| 4 1 3 | 1.4312 | 65.13 | 2 | 226.2 | 1.0 | 51.5 | 3.1 |
| 3 5 0 | 1.4182 | 65.80 | 2 | 206.5 | 0.8 | 74.2 | 6.4 |
| 1 7 −3 | 1.4131 | 66.06 | 2 | 136.5 | 0.4 | 51.5 | 3.0 |
| 6 1 −3 | 1.3868 | 67.48 | 2 | 331.0 | 2.1 | 50.9 | 2.9 |
| 6 −1 0 | 1.3805 | 67.83 | 2 | 149.5 | 0.4 | 45.9 | 2.3 |
| 5 4 −3 | 1.3802 | 67.85 | 2 | 346.6 | 2.2 | 63.1 | 4.4 |
| −6 1 3 | 1.3741 | 68.19 | 2 | 205.0 | 0.8 | 58.7 | 3.8 |
| −4 1 6 | 1.3640 | 68.77 | 2 | 246.4 | 1.1 | 58.9 | 3.8 |
| 5 −3 3 | 1.3632 | 68.81 | 2 | 179.2 | 0.6 | 56.7 | 3.5 |
| −2 2 6 | 1.3600 | 69.00 | 2 | 163.6 | 0.5 | 88.5 | 8.5 |
| 2 6 0 | 1.3593 | 69.04 | 2 | 74.8 | 0.1 | 74.4 | 6.0 |
| 5 3 0 | 1.3545 | 69.32 | 2 | 99.8 | 0.2 | 48.7 | 2.6 |
| 5 1 −6 | 1.3533 | 69.39 | 2 | 188.7 | 0.6 | 48.3 | 2.5 |
| 1 1 6 | 1.3488 | 69.65 | 2 | 312.5 | 1.7 | 57.1 | 3.5 |
| 2 4 3 | 1.3447 | 69.90 | 2 | 167.7 | 0.5 | 47.7 | 2.4 |
| 2 7 −3 | 1.3438 | 69.95 | 2 | 256.6 | 1.2 | 50.4 | 2.7 |
| 0 5 3 | 1.3434 | 69.98 | 2 | 174.2 | 0.5 | 79.5 | 6.7 |

### Limits

As a test, six supercells were drawn from the harmonic phonons' own distribution of displacements, with zero-point motion. This is the rms force that the harmonic constants miss in them, as a share of the whole, at the first of 100, 300 and 600 K where it passes 40%. The test's supercell is smaller than the phonons', and has harmonic constants of its own. A large share need not shift an element's mean frequency much.

| T (K) | All atoms of S185 | O | K | V | Ag | Au | Tl |
| --- | --- | --- | --- | --- | --- | --- | --- |
| 300 | 26% | 25% | 31% | 25% | 57% | 30% | 33% |

Texture, absorption, anomalous scattering and diffuse scattering are left out. For Ag in S185 57% of the rms force isn't harmonic at 300 K, so that element's motion is rough from there. No separate long-range electric term is added to the phonons, so the splitting of longitudinal from transverse optical modes is missing at Γ and rough near it.

## Local structure and the atoms' vibrations of polymorph S185

The phonons here are calculated in the learned interatomic potential that was used for the structure search.

Total scattering and X-ray absorption fine structure see distances between atoms, blurred by vibration. Neighbours tend to move together, so the blur is less than their separate motions would give. For two atoms joined by the unit vector d, the mean square relative displacement is σ² = d·U₁·d + d·U₂·d − 2⟨(d·u₁)(d·u₂)⟩, where U is an atom's own mean square displacement and the last term is summed over all the phonons with their phases.

### Polymorph S185

The phonons are the learned potential's, from a supercell of 3000 atoms and a mesh of 8×6×6 wave vectors. Distances are those of its static structure, with no thermal expansion.

#### Near contacts

Each row is a set of contacts that symmetry makes equal, in the first shell of its two elements. Two elements are listed if their shortest distance is within 1.25 times the larger of their nearest-neighbour distances. A shell ends at the widest gap in their distances that begins within 1.35 times the shortest. σ² is in Å². The last column is the share of the two atoms' separate motion at 300 K that their moving together removes.

| Pair | Length (Å) | In the primitive cell | σ² at 20 K | σ² at 100 K | σ² at 200 K | σ² at 300 K | σ² at 450 K | σ² at 600 K | Correlation |
| --- | --- | --- | --- | --- | --- | --- | --- | --- | --- |
| K–O | 2.592 | 1 | 0.0048 | 0.0054 | 0.0072 | 0.0096 | 0.0135 | 0.0175 | 49% |
| K–O | 2.640 | 1 | 0.0049 | 0.0057 | 0.0081 | 0.0110 | 0.0157 | 0.0205 | 46% |
| K–O | 2.654 | 1 | 0.0054 | 0.0062 | 0.0087 | 0.0119 | 0.0169 | 0.0221 | 44% |
| K–O | 2.656 | 1 | 0.0051 | 0.0060 | 0.0085 | 0.0115 | 0.0163 | 0.0214 | 44% |
| K–O | 2.679 | 1 | 0.0057 | 0.0070 | 0.0103 | 0.0142 | 0.0204 | 0.0267 | 55% |
| K–O | 2.680 | 1 | 0.0057 | 0.0067 | 0.0097 | 0.0134 | 0.0192 | 0.0251 | 45% |
| K–O | 2.735 | 1 | 0.0060 | 0.0074 | 0.0109 | 0.0151 | 0.0217 | 0.0285 | 35% |
| K–O | 2.763 | 1 | 0.0068 | 0.0086 | 0.0130 | 0.0182 | 0.0263 | 0.0346 | 47% |
| K–O | 2.780 | 1 | 0.0065 | 0.0084 | 0.0129 | 0.0181 | 0.0262 | 0.0345 | 39% |
| K–O | 2.809 | 1 | 0.0069 | 0.0090 | 0.0140 | 0.0198 | 0.0287 | 0.0378 | 31% |
| K–O | 2.816 | 1 | 0.0067 | 0.0089 | 0.0140 | 0.0197 | 0.0286 | 0.0378 | 28% |
| K–O | 2.832 | 1 | 0.0072 | 0.0098 | 0.0155 | 0.0219 | 0.0320 | 0.0422 | 41% |
| K–O | 2.833 | 1 | 0.0071 | 0.0094 | 0.0146 | 0.0205 | 0.0298 | 0.0393 | 37% |
| K–O | 2.857 | 1 | 0.0074 | 0.0098 | 0.0155 | 0.0219 | 0.0319 | 0.0421 | 30% |
| K–O | 2.923 | 1 | 0.0083 | 0.0120 | 0.0197 | 0.0282 | 0.0413 | 0.0546 | 26% |
| K–O | 2.948 | 1 | 0.0069 | 0.0089 | 0.0138 | 0.0193 | 0.0280 | 0.0369 | 29% |
| K–O | 3.173 | 1 | 0.0089 | 0.0136 | 0.0228 | 0.0327 | 0.0481 | 0.0637 | 7% |
| K–O | 3.201 | 1 | 0.0078 | 0.0112 | 0.0183 | 0.0261 | 0.0381 | 0.0504 | 16% |
| K–O | 3.407 | 1 | 0.0069 | 0.0092 | 0.0144 | 0.0203 | 0.0295 | 0.0389 | 25% |
| V–O | 1.623 | 1 | 0.0015 | 0.0015 | 0.0015 | 0.0016 | 0.0017 | 0.0020 | 92% |
| V–O | 1.624 | 1 | 0.0015 | 0.0015 | 0.0016 | 0.0016 | 0.0018 | 0.0020 | 92% |
| V–O | 1.632 | 1 | 0.0016 | 0.0016 | 0.0016 | 0.0017 | 0.0018 | 0.0021 | 90% |
| V–O | 1.634 | 1 | 0.0016 | 0.0016 | 0.0016 | 0.0017 | 0.0018 | 0.0021 | 90% |
| V–O | 1.638 | 1 | 0.0016 | 0.0016 | 0.0016 | 0.0016 | 0.0018 | 0.0020 | 91% |
| V–O | 1.638 | 1 | 0.0016 | 0.0016 | 0.0016 | 0.0016 | 0.0018 | 0.0020 | 92% |
| V–O | 1.643 | 1 | 0.0015 | 0.0016 | 0.0016 | 0.0017 | 0.0019 | 0.0021 | 90% |
| V–O | 1.645 | 1 | 0.0016 | 0.0016 | 0.0016 | 0.0017 | 0.0018 | 0.0021 | 91% |
| V–O | 1.646 | 1 | 0.0016 | 0.0016 | 0.0016 | 0.0017 | 0.0018 | 0.0021 | 92% |
| V–O | 1.647 | 1 | 0.0016 | 0.0016 | 0.0016 | 0.0017 | 0.0019 | 0.0021 | 94% |
| V–O | 1.663 | 1 | 0.0016 | 0.0016 | 0.0017 | 0.0017 | 0.0020 | 0.0022 | 94% |
| V–O | 1.664 | 1 | 0.0016 | 0.0017 | 0.0017 | 0.0018 | 0.0020 | 0.0023 | 88% |
| V–O | 1.669 | 1 | 0.0017 | 0.0017 | 0.0017 | 0.0018 | 0.0021 | 0.0024 | 88% |
| V–O | 1.670 | 1 | 0.0017 | 0.0017 | 0.0017 | 0.0018 | 0.0021 | 0.0024 | 88% |
| V–O | 1.673 | 1 | 0.0017 | 0.0018 | 0.0018 | 0.0020 | 0.0023 | 0.0027 | 89% |
| V–O | 1.688 | 1 | 0.0017 | 0.0018 | 0.0018 | 0.0019 | 0.0022 | 0.0026 | 88% |
| V–O | 1.695 | 1 | 0.0018 | 0.0018 | 0.0019 | 0.0020 | 0.0023 | 0.0027 | 91% |
| V–O | 1.712 | 1 | 0.0019 | 0.0019 | 0.0020 | 0.0021 | 0.0025 | 0.0029 | 90% |
| V–O | 1.712 | 1 | 0.0019 | 0.0019 | 0.0020 | 0.0021 | 0.0025 | 0.0029 | 88% |
| V–O | 1.723 | 1 | 0.0020 | 0.0020 | 0.0021 | 0.0023 | 0.0028 | 0.0033 | 89% |
| V–O | 1.727 | 1 | 0.0018 | 0.0018 | 0.0019 | 0.0020 | 0.0023 | 0.0026 | 89% |
| V–O | 1.739 | 1 | 0.0020 | 0.0020 | 0.0021 | 0.0023 | 0.0027 | 0.0032 | 89% |
| V–O | 1.740 | 1 | 0.0019 | 0.0019 | 0.0020 | 0.0021 | 0.0025 | 0.0030 | 87% |
| V–O | 1.748 | 1 | 0.0020 | 0.0020 | 0.0021 | 0.0023 | 0.0027 | 0.0033 | 88% |
| V–O | 1.760 | 1 | 0.0023 | 0.0024 | 0.0026 | 0.0031 | 0.0039 | 0.0048 | 75% |
| V–O | 1.818 | 1 | 0.0023 | 0.0024 | 0.0027 | 0.0031 | 0.0039 | 0.0049 | 73% |
| V–O | 1.833 | 1 | 0.0025 | 0.0026 | 0.0029 | 0.0035 | 0.0044 | 0.0055 | 69% |
| V–O | 1.836 | 1 | 0.0022 | 0.0023 | 0.0025 | 0.0028 | 0.0035 | 0.0042 | 80% |
| V–O | 1.836 | 1 | 0.0023 | 0.0023 | 0.0026 | 0.0029 | 0.0036 | 0.0044 | 80% |
| V–O | 1.849 | 1 | 0.0026 | 0.0027 | 0.0030 | 0.0036 | 0.0046 | 0.0058 | 69% |
| V–O | 1.852 | 1 | 0.0025 | 0.0025 | 0.0028 | 0.0033 | 0.0042 | 0.0052 | 72% |
| V–O | 1.856 | 1 | 0.0027 | 0.0029 | 0.0034 | 0.0041 | 0.0054 | 0.0068 | 67% |
| V–O | 1.866 | 1 | 0.0026 | 0.0027 | 0.0030 | 0.0036 | 0.0046 | 0.0057 | 70% |
| V–O | 1.868 | 1 | 0.0023 | 0.0024 | 0.0026 | 0.0030 | 0.0038 | 0.0047 | 74% |
| V–O | 1.873 | 1 | 0.0026 | 0.0027 | 0.0030 | 0.0036 | 0.0046 | 0.0058 | 70% |
| V–O | 1.874 | 1 | 0.0024 | 0.0025 | 0.0027 | 0.0032 | 0.0041 | 0.0050 | 74% |
| V–O | 1.875 | 1 | 0.0023 | 0.0024 | 0.0026 | 0.0029 | 0.0037 | 0.0045 | 74% |
| V–O | 1.876 | 1 | 0.0025 | 0.0026 | 0.0029 | 0.0034 | 0.0043 | 0.0054 | 71% |
| V–O | 1.883 | 1 | 0.0024 | 0.0024 | 0.0026 | 0.0030 | 0.0038 | 0.0047 | 73% |
| V–O | 1.885 | 1 | 0.0024 | 0.0024 | 0.0026 | 0.0030 | 0.0037 | 0.0046 | 74% |
| V–O | 1.896 | 1 | 0.0027 | 0.0029 | 0.0033 | 0.0040 | 0.0052 | 0.0066 | 68% |
| V–O | 1.899 | 1 | 0.0025 | 0.0025 | 0.0028 | 0.0032 | 0.0040 | 0.0050 | 73% |
| V–O | 1.904 | 1 | 0.0031 | 0.0034 | 0.0042 | 0.0053 | 0.0071 | 0.0091 | 60% |
| V–O | 1.913 | 1 | 0.0026 | 0.0027 | 0.0031 | 0.0036 | 0.0047 | 0.0058 | 71% |
| V–O | 1.913 | 1 | 0.0028 | 0.0030 | 0.0036 | 0.0043 | 0.0057 | 0.0072 | 64% |
| V–O | 1.919 | 1 | 0.0027 | 0.0028 | 0.0032 | 0.0038 | 0.0049 | 0.0061 | 70% |
| V–O | 1.980 | 1 | 0.0030 | 0.0031 | 0.0036 | 0.0043 | 0.0057 | 0.0072 | 69% |
| V–O | 1.985 | 1 | 0.0030 | 0.0032 | 0.0037 | 0.0045 | 0.0059 | 0.0074 | 67% |
| Ag–O | 2.276 | 1 | 0.0041 | 0.0051 | 0.0073 | 0.0100 | 0.0144 | 0.0188 | 62% |
| Ag–O | 2.284 | 1 | 0.0040 | 0.0047 | 0.0068 | 0.0092 | 0.0131 | 0.0171 | 65% |
| Ag–O | 2.307 | 1 | 0.0042 | 0.0051 | 0.0074 | 0.0102 | 0.0146 | 0.0191 | 71% |
| Ag–O | 2.325 | 1 | 0.0042 | 0.0052 | 0.0076 | 0.0103 | 0.0148 | 0.0193 | 66% |
| Ag–O | 2.328 | 1 | 0.0043 | 0.0056 | 0.0085 | 0.0117 | 0.0169 | 0.0221 | 69% |
| Ag–O | 2.356 | 1 | 0.0047 | 0.0059 | 0.0089 | 0.0124 | 0.0178 | 0.0234 | 68% |
| Ag–O | 2.371 | 1 | 0.0046 | 0.0062 | 0.0096 | 0.0134 | 0.0195 | 0.0256 | 51% |
| Ag–O | 2.396 | 1 | 0.0045 | 0.0058 | 0.0088 | 0.0122 | 0.0176 | 0.0231 | 58% |
| Ag–O | 2.409 | 1 | 0.0049 | 0.0065 | 0.0100 | 0.0140 | 0.0203 | 0.0267 | 56% |
| Ag–O | 2.475 | 1 | 0.0056 | 0.0087 | 0.0144 | 0.0206 | 0.0302 | 0.0399 | 39% |
| Ag–O | 2.491 | 1 | 0.0061 | 0.0097 | 0.0164 | 0.0236 | 0.0347 | 0.0460 | 42% |
| Ag–O | 2.534 | 1 | 0.0062 | 0.0106 | 0.0181 | 0.0262 | 0.0386 | 0.0511 | 23% |
| Ag–O | 2.541 | 1 | 0.0067 | 0.0117 | 0.0204 | 0.0296 | 0.0436 | 0.0578 | 28% |
| Ag–O | 2.561 | 1 | 0.0059 | 0.0097 | 0.0165 | 0.0237 | 0.0349 | 0.0462 | 32% |
| Ag–O | 2.575 | 1 | 0.0067 | 0.0124 | 0.0218 | 0.0317 | 0.0468 | 0.0621 | 17% |
| Ag–O | 2.621 | 1 | 0.0073 | 0.0168 | 0.0309 | 0.0454 | 0.0674 | 0.0895 | 8% |
| Ag–O | 2.626 | 1 | 0.0075 | 0.0141 | 0.0250 | 0.0364 | 0.0538 | 0.0714 | 18% |
| Ag–O | 2.632 | 1 | 0.0065 | 0.0119 | 0.0208 | 0.0303 | 0.0447 | 0.0592 | 26% |
| Ag–O | 2.634 | 1 | 0.0075 | 0.0158 | 0.0285 | 0.0418 | 0.0619 | 0.0822 | 4% |
| Ag–O | 2.671 | 1 | 0.0063 | 0.0103 | 0.0174 | 0.0251 | 0.0369 | 0.0489 | 36% |
| Ag–O | 2.689 | 1 | 0.0077 | 0.0142 | 0.0250 | 0.0363 | 0.0537 | 0.0713 | 18% |
| Ag–O | 2.701 | 1 | 0.0081 | 0.0176 | 0.0321 | 0.0471 | 0.0699 | 0.0928 | 6% |
| Ag–O | 2.776 | 1 | 0.0072 | 0.0120 | 0.0208 | 0.0301 | 0.0444 | 0.0588 | 30% |
| Ag–O | 2.784 | 1 | 0.0092 | 0.0226 | 0.0419 | 0.0618 | 0.0919 | 0.1222 | 8% |
| Ag–O | 2.853 | 1 | 0.0088 | 0.0181 | 0.0328 | 0.0481 | 0.0713 | 0.0947 | 8% |
| Ag–O | 2.935 | 1 | 0.0086 | 0.0180 | 0.0327 | 0.0480 | 0.0713 | 0.0947 | 21% |
| Au–O | 1.979 | 1 | 0.0020 | 0.0020 | 0.0021 | 0.0024 | 0.0030 | 0.0037 | 86% |
| Au–O | 1.980 | 1 | 0.0020 | 0.0020 | 0.0022 | 0.0025 | 0.0031 | 0.0038 | 86% |
| Au–O | 1.980 | 1 | 0.0020 | 0.0020 | 0.0022 | 0.0025 | 0.0031 | 0.0038 | 85% |
| Au–O | 1.984 | 1 | 0.0020 | 0.0020 | 0.0022 | 0.0025 | 0.0031 | 0.0038 | 85% |
| Au–O | 1.998 | 1 | 0.0021 | 0.0022 | 0.0023 | 0.0027 | 0.0034 | 0.0042 | 85% |
| Au–O | 2.012 | 1 | 0.0022 | 0.0022 | 0.0024 | 0.0028 | 0.0036 | 0.0045 | 84% |
| Au–O | 2.050 | 1 | 0.0024 | 0.0025 | 0.0029 | 0.0036 | 0.0047 | 0.0060 | 80% |
| Au–O | 2.073 | 1 | 0.0027 | 0.0028 | 0.0033 | 0.0041 | 0.0054 | 0.0069 | 79% |
| Tl–O | 2.591 | 1 | 0.0043 | 0.0060 | 0.0094 | 0.0132 | 0.0192 | 0.0253 | 50% |
| Tl–O | 2.609 | 1 | 0.0044 | 0.0064 | 0.0100 | 0.0141 | 0.0205 | 0.0270 | 43% |
| Tl–O | 2.672 | 1 | 0.0053 | 0.0087 | 0.0145 | 0.0208 | 0.0305 | 0.0403 | 53% |
| Tl–O | 2.728 | 1 | 0.0050 | 0.0072 | 0.0115 | 0.0162 | 0.0237 | 0.0312 | 40% |
| Tl–O | 2.743 | 1 | 0.0065 | 0.0113 | 0.0196 | 0.0284 | 0.0419 | 0.0555 | 38% |
| Tl–O | 2.752 | 1 | 0.0053 | 0.0087 | 0.0146 | 0.0209 | 0.0307 | 0.0406 | 36% |
| Tl–O | 2.762 | 1 | 0.0064 | 0.0119 | 0.0208 | 0.0302 | 0.0447 | 0.0592 | 36% |
| Tl–O | 2.860 | 1 | 0.0062 | 0.0095 | 0.0157 | 0.0225 | 0.0331 | 0.0438 | 27% |
| Tl–O | 2.900 | 1 | 0.0059 | 0.0099 | 0.0168 | 0.0242 | 0.0356 | 0.0471 | 29% |
| Tl–O | 2.909 | 1 | 0.0078 | 0.0156 | 0.0282 | 0.0413 | 0.0612 | 0.0813 | 17% |
| Tl–O | 2.979 | 1 | 0.0066 | 0.0127 | 0.0223 | 0.0324 | 0.0479 | 0.0635 | 26% |
| Tl–O | 3.036 | 1 | 0.0077 | 0.0173 | 0.0317 | 0.0466 | 0.0692 | 0.0919 | 6% |
| Tl–O | 3.310 | 1 | 0.0076 | 0.0150 | 0.0267 | 0.0390 | 0.0578 | 0.0767 | 0% |

Where a shell is narrow, a measurement sees its thermal σ² and the static variance of its lengths added together. By kind, and split at any gap of over 0.2 Å, these are:

| Pair | Contacts in the primitive cell | Mean length (Å) | Static variance (Å²) | Thermal σ² at 20 K (Å²) | At 300 K | Range of lengths (Å) | Range of σ² at 300 K |
| --- | --- | --- | --- | --- | --- | --- | --- |
| K–O from 2.59 Å | 16 | 2.762 | 0.0104 | 0.0063 | 0.0171 | 2.592 to 2.948 | 0.0096 to 0.0282 |
| K–O from 3.17 Å | 2 | 3.187 | 0.0002 | 0.0083 | 0.0294 | 3.173 to 3.201 | 0.0261 to 0.0327 |
| K–O from 3.41 Å | 1 | 3.407 | 0.0000 | 0.0069 | 0.0203 | 3.407 to 3.407 | 0.0203 to 0.0203 |
| V–O | 48 | 1.776 | 0.0121 | 0.0021 | 0.0027 | 1.623 to 1.985 | 0.0016 to 0.0053 |
| Ag–O | 26 | 2.544 | 0.0329 | 0.0062 | 0.0273 | 2.276 to 2.935 | 0.0092 to 0.0618 |
| Au–O | 8 | 2.007 | 0.0011 | 0.0022 | 0.0029 | 1.979 to 2.073 | 0.0024 to 0.0041 |
| Tl–O from 2.59 Å | 12 | 2.795 | 0.0185 | 0.0060 | 0.0259 | 2.591 to 3.036 | 0.0132 to 0.0466 |
| Tl–O from 3.31 Å | 1 | 3.310 | 0.0000 | 0.0076 | 0.0390 | 3.310 to 3.310 | 0.0390 to 0.0390 |

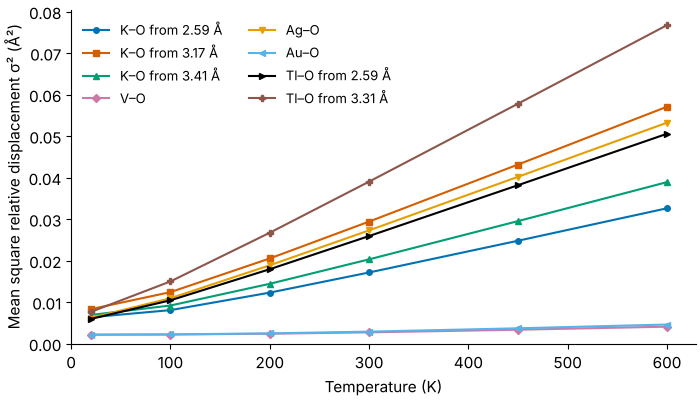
The mean σ² of each kind of near contact in S185. A stiff bond has a small value that rises slowly.

#### Pair distribution

Every pair within 13.5 Å adds a Gaussian of variance σ² at its distance. With ρᵢⱼ(r) the pairs of two elements per Å and per atom, each counted from both of its atoms, ρ the atoms per Å³ and w an element's weight, G(r) = Σ wᵢ·wⱼ·ρᵢⱼ(r)/(⟨w⟩²·r) − 4πr·ρ. Here ρ = 1/13.314. For X-rays w is taken as the atomic number, and for neutrons it is the natural element's scattering length in pymatgen's table. That length is negative for V, whose pairs with the other elements give negative peaks. At 300 K, in 1/Å²:

| r (Å) | X-rays | neutrons |
| --- | --- | --- |
| 1.20 | −1.13 | −1.13 |
| 1.30 | −1.23 | −1.23 |
| 1.40 | −1.32 | −1.32 |
| 1.50 | −1.41 | −1.42 |
| 1.60 | −0.81 | −1.68 |
| 1.70 | −0.48 | −1.88 |
| 1.80 | −0.96 | −1.88 |
| 1.90 | −0.61 | −1.62 |
| 2.00 | −0.25 | −0.23 |
| 2.10 | −1.24 | −1.48 |
| 2.20 | −1.54 | −1.63 |
| 2.30 | −1.45 | −0.94 |
| 2.40 | −1.41 | −0.12 |
| 2.50 | −1.41 | 0.43 |
| 2.60 | −1.14 | 3.08 |
| 2.70 | −0.87 | 5.49 |
| 2.80 | −0.83 | 4.29 |
| 2.90 | −0.60 | 1.59 |
| 3.00 | 0.11 | −0.02 |
| 3.10 | 0.84 | −0.49 |
| 3.20 | 1.35 | −0.56 |
| 3.30 | 2.22 | −0.62 |
| 3.40 | 2.82 | −0.68 |
| 3.50 | 3.09 | −0.56 |
| 3.60 | 2.77 | −0.45 |
| 3.70 | 2.32 | −0.61 |
| 3.80 | 2.11 | −0.88 |
| 3.90 | 1.80 | −0.72 |
| 4.00 | 1.22 | −0.47 |
| 4.10 | 0.57 | −0.66 |
| 4.20 | −0.21 | −0.71 |
| 4.30 | −1.02 | −0.44 |
| 4.40 | −1.57 | −0.15 |
| 4.50 | −1.76 | 0.04 |
| 4.60 | −1.77 | 0.19 |
| 4.70 | −1.74 | 0.21 |
| 4.80 | −1.58 | 0.24 |
| 4.90 | −1.35 | 0.38 |
| 5.00 | −1.22 | 0.56 |
| 5.10 | −1.19 | 0.68 |
| 5.20 | −1.21 | 0.64 |
| 5.30 | −1.24 | 0.44 |
| 5.40 | −1.32 | 0.24 |
| 5.50 | −1.47 | 0.18 |
| 5.60 | −1.40 | 0.28 |
| 5.70 | −0.84 | 0.37 |
| 5.80 | 0.31 | 0.30 |
| 5.90 | 1.78 | 0.09 |
| 6.00 | 2.82 | −0.06 |
| 6.10 | 2.96 | −0.25 |
| 6.20 | 2.24 | −0.55 |
| 6.30 | 1.30 | −0.88 |
| 6.40 | 0.57 | −1.20 |
| 6.50 | 0.20 | −1.34 |
| 6.60 | 0.04 | −1.09 |
| 6.70 | −0.05 | −0.53 |
| 6.80 | 0.02 | 0.09 |
| 6.90 | 0.21 | 0.49 |
| 7.00 | 0.41 | 0.63 |
| 7.10 | 0.45 | 0.55 |
| 7.20 | 0.06 | 0.29 |
| 7.30 | −0.47 | 0.11 |
| 7.40 | −0.92 | 0.20 |
| 7.50 | −1.20 | 0.60 |
| 7.60 | −1.28 | 1.09 |
| 7.70 | −1.25 | 1.26 |
| 7.80 | −1.23 | 1.00 |
| 7.90 | −1.21 | 0.58 |
| 8.00 | −1.16 | 0.22 |

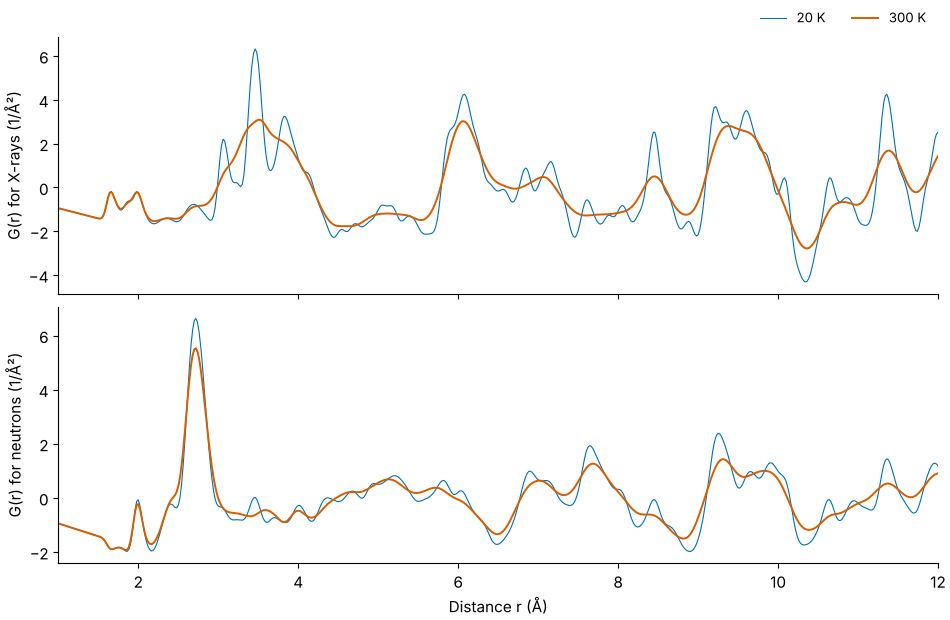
The reduced pair distribution function of S185 at 20 and 300 K, weighted for X-rays and for neutrons. The peaks' widths come from harmonic vibration alone, with no instrument's blur.

#### Kinetic energies and isotopes

An atom's kinetic energy K is half of its share of every mode's energy, and its mean force constant is its mass times its mean square angular frequency. K exceeds the classical 3kT/2 by an amount that, when hot, goes as the force constant over the mass, so among one element's sites the stiffest draws the heavy isotopes most. Modes too soft to count elsewhere are given their classical energy here. For a nominal isotope one unit heavier than the element's mean mass m, whether or not it has one, ln β = (K/kT − 3/2)/(m + 1), to first order in the mass. For the first site below at 300 K that is (56.573/25.852 − 1.5)/(16.00 + 1) = 40.49×10⁻³. Between two phases at equilibrium the difference of their 1000 ln β is the vibrational part of the fractionation, per thousand. In the heaviest elements the nucleus's size matters more.

| Element | Atoms | Nearest neighbour (Å) | K at 20 K (meV) | K at 300 K | K at 600 K | Force constant (N/m) | 1000 ln β at 300 K | At 600 K |
| --- | --- | --- | --- | --- | --- | --- | --- | --- |
| O | 1 | 1.818 | 44.791 | 56.573 | 87.398 | 260 | 40.49 | 11.20 |
| O | 1 | 1.688 | 40.813 | 55.001 | 86.684 | 243 | 36.92 | 10.39 |
| O | 1 | 1.663 | 36.743 | 53.633 | 86.040 | 228 | 33.80 | 9.65 |
| O | 1 | 1.712 | 40.913 | 54.936 | 86.550 | 238 | 36.77 | 10.23 |
| O | 1 | 1.760 | 38.368 | 53.141 | 85.494 | 210 | 32.68 | 9.03 |
| O | 1 | 1.632 | 38.268 | 54.384 | 86.530 | 242 | 35.51 | 10.21 |
| O | 1 | 1.836 | 42.187 | 54.600 | 86.189 | 227 | 36.00 | 9.82 |
| O | 1 | 1.643 | 38.800 | 54.907 | 86.877 | 252 | 36.70 | 10.60 |
| O | 1 | 1.868 | 42.747 | 55.724 | 86.966 | 249 | 38.56 | 10.71 |
| O | 1 | 1.739 | 41.023 | 54.939 | 86.549 | 238 | 36.78 | 10.23 |
| O | 1 | 1.695 | 38.913 | 53.639 | 85.840 | 220 | 33.82 | 9.43 |
| O | 1 | 1.638 | 38.661 | 54.678 | 86.708 | 247 | 36.18 | 10.41 |
| O | 1 | 1.852 | 43.124 | 55.391 | 86.688 | 241 | 37.80 | 10.39 |
| O | 1 | 1.670 | 39.482 | 54.710 | 86.619 | 243 | 36.25 | 10.31 |
| O | 1 | 1.645 | 37.879 | 54.280 | 86.452 | 239 | 35.28 | 10.12 |
| O | 1 | 1.740 | 41.290 | 55.145 | 86.668 | 241 | 37.24 | 10.37 |
| O | 1 | 1.856 | 44.374 | 56.112 | 87.086 | 251 | 39.44 | 10.84 |
| O | 1 | 1.634 | 38.722 | 54.532 | 86.591 | 243 | 35.85 | 10.28 |
| O | 1 | 1.913 | 41.586 | 54.323 | 86.043 | 223 | 35.37 | 9.66 |
| O | 1 | 1.669 | 39.108 | 54.313 | 86.355 | 235 | 35.35 | 10.01 |
| O | 1 | 1.883 | 46.450 | 57.469 | 87.874 | 272 | 42.53 | 11.74 |
| O | 1 | 1.748 | 41.222 | 54.996 | 86.568 | 239 | 36.90 | 10.25 |
| O | 1 | 1.623 | 39.064 | 54.944 | 86.889 | 252 | 36.79 | 10.62 |
| O | 1 | 1.638 | 38.712 | 54.623 | 86.665 | 245 | 36.06 | 10.36 |
| O | 1 | 1.833 | 39.607 | 53.646 | 85.741 | 216 | 33.83 | 9.31 |
| O | 1 | 1.673 | 40.484 | 54.984 | 86.711 | 244 | 36.88 | 10.42 |
| O | 1 | 1.646 | 37.849 | 54.285 | 86.456 | 239 | 35.29 | 10.13 |
| O | 1 | 1.727 | 42.544 | 55.988 | 87.166 | 255 | 39.16 | 10.93 |
| O | 1 | 1.849 | 43.190 | 55.281 | 86.591 | 237 | 37.55 | 10.28 |
| O | 1 | 1.712 | 39.322 | 53.718 | 85.850 | 219 | 34.00 | 9.44 |
| O | 1 | 1.836 | 41.134 | 54.189 | 85.977 | 221 | 35.07 | 9.58 |
| O | 1 | 1.664 | 39.348 | 54.682 | 86.616 | 243 | 36.19 | 10.31 |
| O | 1 | 1.875 | 45.446 | 56.773 | 87.455 | 261 | 40.95 | 11.26 |
| O | 1 | 1.723 | 40.035 | 54.115 | 86.038 | 224 | 34.90 | 9.65 |
| O | 1 | 1.624 | 38.904 | 54.897 | 86.862 | 251 | 36.68 | 10.59 |
| O | 1 | 1.647 | 38.216 | 54.371 | 86.492 | 240 | 35.48 | 10.17 |
| K | 1 | 2.592 | 13.652 | 40.577 | 78.467 | 57 | 1.74 | 0.44 |
| K | 1 | 2.654 | 12.613 | 40.298 | 78.325 | 48 | 1.47 | 0.37 |
| V | 1 | 1.643 | 35.881 | 53.070 | 85.656 | 690 | 10.64 | 3.02 |
| V | 1 | 1.632 | 32.387 | 50.081 | 83.831 | 529 | 8.42 | 2.34 |
| V | 1 | 1.638 | 35.147 | 51.918 | 84.921 | 624 | 9.79 | 2.74 |
| V | 1 | 1.695 | 33.776 | 50.685 | 84.094 | 548 | 8.87 | 2.43 |
| V | 1 | 1.645 | 33.821 | 51.272 | 84.573 | 595 | 9.30 | 2.61 |
| V | 1 | 1.634 | 33.754 | 50.720 | 84.175 | 558 | 8.89 | 2.46 |
| V | 1 | 1.638 | 34.879 | 51.914 | 84.946 | 627 | 9.78 | 2.75 |
| V | 1 | 1.623 | 34.282 | 51.300 | 84.539 | 590 | 9.33 | 2.60 |
| V | 1 | 1.646 | 33.910 | 51.417 | 84.670 | 604 | 9.41 | 2.65 |
| V | 1 | 1.712 | 32.901 | 49.959 | 83.650 | 509 | 8.33 | 2.27 |
| V | 1 | 1.647 | 34.762 | 51.910 | 84.930 | 625 | 9.78 | 2.75 |
| V | 1 | 1.624 | 33.703 | 51.059 | 84.417 | 581 | 9.15 | 2.55 |
| Ag | 1 | 2.276 | 7.240 | 39.396 | 77.869 | 54 | 0.22 | 0.06 |
| Ag | 1 | 2.534 | 5.587 | 39.074 | 77.706 | 26 | 0.11 | 0.03 |
| Ag | 1 | 2.284 | 7.607 | 39.419 | 77.880 | 56 | 0.23 | 0.06 |
| Ag | 1 | 2.356 | 7.338 | 39.340 | 77.840 | 49 | 0.20 | 0.05 |
| Au | 1 | 1.980 | 8.620 | 40.005 | 78.199 | 204 | 0.24 | 0.06 |
| Au | 1 | 2.050 | 7.823 | 39.635 | 77.996 | 139 | 0.17 | 0.04 |
| Au | 1 | 1.984 | 8.409 | 39.944 | 78.166 | 194 | 0.23 | 0.06 |
| Au | 1 | 1.979 | 8.576 | 40.033 | 78.216 | 210 | 0.25 | 0.06 |
| Tl | 1 | 2.609 | 4.852 | 39.000 | 77.668 | 37 | 0.04 | 0.01 |
| Tl | 1 | 2.591 | 4.590 | 38.972 | 77.654 | 32 | 0.04 | 0.01 |

### Limits

As a test, six supercells were drawn from the harmonic phonons' own distribution of displacements, with zero-point motion. This is the rms force that the harmonic constants miss in them, as a share of the whole, at the first of 100, 300 and 600 K where it passes 40%. The test's supercell is smaller than the phonons', and has harmonic constants of its own. A large share need not shift an element's mean frequency much.

| T (K) | All atoms of S185 | O | K | V | Ag | Au | Tl |
| --- | --- | --- | --- | --- | --- | --- | --- |
| 300 | 26% | 25% | 31% | 25% | 57% | 30% | 33% |

The motion is harmonic, so the peaks are symmetric. These values have no error bar of their own. For Ag in S185 57% of the rms force isn't harmonic at 300 K, so that element's motion is rough from there. No separate long-range electric term is added to the phonons, so the splitting of longitudinal from transverse optical modes is missing at Γ and rough near it. The list of V–O contacts stops at a gap after 1.985 Å. The next, at 2.058 Å, is still a close one, so the count doesn't give the coordination number.
